# Simulated properties of LiGaPdI4, polymorph S1 (part 2 of 2)

The nominal charges in LiGaPdI4 are Li +1, Ga +1, Pd +2 and I -1. A structure search gave the polymorphs and their orderings their names. “The learned potential” is the interatomic potential of that search. PET-MAD and PET-OMat are open learned potentials, and are named wherever they're used. These logs supplement a report on the compound, whose other calculations supply the inputs that aren't derived here.

S1, an ordered state, as relaxed in r²SCAN+rVV10 with no U, in fractional coordinates:
P4322; a 8.467, b 8.467, c 12.017, α 90.0, β 90.0, γ 90.0
Li 4b 0.500 0.769 0.500
Ga 4a 0.266 0.000 0.250
Pd 4c 0.968 0.032 0.875
I 8d 0.239 0.535 0.499
I 8d 0.270 0.036 0.515
Li has 6 I at 2.97–3.01 Å; Ga has 2 I at 2.63 Å; Pd has 4 I at 2.69–2.94 Å.
By those neighbours, the Li polyhedra share edges with one another and form chains; no two Ga share an anion; the Pd polyhedra share edges with one another and form chains. All the bonds between cations and anions together form a three-dimensional network.

A calculation below may use another cell or other axes, or relax the structure again.

## Native point defects in polymorph S1 of LiGaPdI₄

### The set-up

The host is state S1. Its space group is P4_322, with 28 atoms in its smallest cell.

Each defect is put in a supercell of 56 atoms, whose edges are 11.97, 11.97 and 12.02 Å and whose angles are 90.0°, 90.0° and 90.0°. A defect lies 11.97 Å from its nearest image. The supercell's vectors are the rows (−1, −1, 0), (−1, 1, 0) and (0, 0, −1) in the small cell's. The cell is held at the perfect crystal's size and shape, as suits a dilute defect, and all the atoms move, with no symmetry imposed.

The energies are from VASP in r²SCAN+rVV10, with plane waves to 330 eV and lighter PAW datasets than the crystal's own relaxation had, as is usual for supercells. The supercell has one k-point, (0.230, −0.230, −0.250), chosen so that the waves of the shortest lattice vectors are small there, which is meant to average a defect level's dispersion. A second point, (0.188, −0.188, −0.333), is used to measure the error of that choice. VASP's output for the small cell, with these settings, ended as follows.

```
       N       E                     dE             d eps       ncg     rms          rms(c)
DAV:   1    -0.553060741370E+03   -0.55306E+03   -0.61981E+00  1815   0.849E+00    0.519E+00
DAV:   2    -0.552978893401E+03    0.81848E-01   -0.70008E-01  1995   0.500E+00    0.380E+00
DAV:   3    -0.552966164618E+03    0.12729E-01   -0.11164E-01  1875   0.188E+00    0.187E+00
DAV:   4    -0.552967263099E+03   -0.10985E-02   -0.26647E-02  2025   0.498E-01    0.513E-01
DAV:   5    -0.552967759736E+03   -0.49664E-03   -0.62159E-03  1890   0.323E-01    0.252E-01
DAV:   6    -0.552967583424E+03    0.17631E-03   -0.96326E-04  2115   0.158E-01    0.160E-01
DAV:   7    -0.552967627127E+03   -0.43703E-04   -0.37919E-04  1890   0.658E-02    0.392E-02
DAV:   8    -0.552967613359E+03    0.13768E-04   -0.11504E-04  1755   0.426E-02
   1 F= -.55296761E+03 E0= -.55296761E+03  d E =-.481522E-27

  free  energy   TOTEN  =      -552.96761336 eV
  energy  without entropy=     -552.96761336  energy(sigma->0) =     -552.96761336
```

The perfect supercell's runs took 6 min of wall time on 16 CPU cores. VASP's last iterations for it, and its energy in eV, were these.

```
       N       E                     dE             d eps       ncg     rms          rms(c)
...
DAV:   3    -0.110597070017E+04    0.58323E-01   -0.21054E-01   512   0.121E+00    0.103E+00
DAV:   4    -0.110596489642E+04    0.58037E-02   -0.98441E-02   592   0.821E-01    0.482E-01
DAV:   5    -0.110596417107E+04    0.72535E-03   -0.23196E-02   520   0.454E-01    0.317E-01
DAV:   6    -0.110596394817E+04    0.22290E-03   -0.39574E-03   608   0.219E-01    0.287E-01
DAV:   7    -0.110596376250E+04    0.18567E-03   -0.47748E-04   376   0.622E-02    0.168E-01
DAV:   8    -0.110596365286E+04    0.10964E-03   -0.85318E-04   424   0.773E-02
   1 F= -.11059637E+04 E0= -.11059637E+04  d E =-.429689E-12

  free  energy   TOTEN  =     -1105.96365286 eV
  energy  without entropy=    -1105.96365286  energy(sigma->0) =    -1105.96365286
```

With the second sampling of k, which measures the error of the first, it gave this.

```
   1 F= -.11060964E+04 E0= -.11060964E+04  d E =-.621406E-17
```

Its levels round the gap, in eV, were these.

```
 k-point     1 :       0.2300   -0.2300   -0.2500
  band No.  band energies     occupation
    203       2.9015      2.00000
    204       2.9726      2.00000
    205       3.0283      2.00000
    206       3.0430      2.00000
    207       3.0632      2.00000
    208       3.1849      2.00000
    209       4.2800      0.00000
    210       4.5548      0.00000
    211       4.5936      0.00000
    212       4.7407      0.00000
    213       4.7557      0.00000
    214       4.7817      0.00000
```

It printed this electrostatic potential at each atom, as an electron's energy in eV. Its atoms are Li 1 to 8, Ga 9 to 16, Pd 17 to 24 and I 25 to 56.

```
       1 -28.6071       2 -28.6009       3 -28.5992       4 -28.6072       5 -28.6070
       6 -28.5998       7 -28.5991       8 -28.6075       9 -71.8179      10 -71.8208
      11 -71.8472      12 -71.8465      13 -71.8180      14 -71.8204      15 -71.8464
      16 -71.8463      17 -81.6565      18 -81.6575      19 -81.6505      20 -81.6487
      21 -81.6561      22 -81.6571      23 -81.6495      24 -81.6480      25 -97.0835
      26 -97.0740      27 -97.0899      28 -97.0677      29 -97.1716      30 -97.1695
      31 -97.1789      32 -97.1905      33 -97.0679      34 -97.0897      35 -97.0735
      36 -97.0841      37 -97.1793      38 -97.1906      39 -97.1692      40 -97.1717
      41 -97.0831      42 -97.0741      43 -97.0896      44 -97.0679      45 -97.1713
      46 -97.1692      47 -97.1795      48 -97.1914      49 -97.0679      50 -97.0900
      51 -97.0738      52 -97.0832      53 -97.1789      54 -97.1914      55 -97.1696
      56 -97.1717
```

With these settings the largest force in the small cell was 0.034 eV/Å, so its atoms were relaxed again, which left 0.024 eV/Å on a 3×3×2 mesh. All the work on the small cell took 17 min of wall time on 60 CPU cores. The perfect supercell's energy is −1105.9636 eV, or −19.7494 eV per atom, against −552.9676/28 = −19.7488 from the small cell on that mesh. Defects are compared with the perfect supercell, and the second sampling shows how much of that difference cancels.

A defect's formation energy is

E_f = E_defect − E_perfect + E_corr − Σ n_i μ_i + q (E_v + E_F),

where n_i atoms of element i are added from a reservoir at the chemical potential μ_i, q is the defect's charge, E_v is the top of the valence band, E_F is the Fermi level above it, and E_corr removes what the charge owes to the cell's finite size. The sections that follow find each term.

### The band edges and the screening

These are the small cell's levels, in eV, at the k-points that hold the valence band's top and the conduction band's bottom.

```
 k-point     1 :       0.0000    0.0000    0.0000
  band No.  band energies     occupation
    101       2.9942      2.00000
    102       2.9942      2.00000
    103       3.1733      2.00000
    104       3.3236      2.00000
    105       4.1062      0.00000
    106       4.5489      0.00000
    107       4.6181      0.00000
    108       4.6181      0.00000
```

In the small cell the valence band's top is at 3.324 eV and the conduction band's bottom at 4.106 eV, from the cell's mean electrostatic potential. That is a gap of 0.78 eV, against 0.79 eV with the fuller PAW datasets and cutoff of the crystal's own relaxation.

A semilocal gap is too narrow, and it's mostly the edges that are wrong, while a localised level stays nearly put against the mean potential. So the edges were also calculated in HSE06, at the same geometry, and both functionals were given the same 2×2×2 mesh. Together the two took 14 min of wall time on 60 CPU cores.

r²SCAN+rVV10 gave these levels at the two edges.

```
 k-point     1 :       0.0000    0.0000    0.0000
  band No.  band energies     occupation
    101       2.9950      2.00000
    102       2.9950      2.00000
    103       3.1730      2.00000
    104       3.3252      2.00000
    105       4.1073      0.00000
    106       4.5496      0.00000
    107       4.6188      0.00000
    108       4.6188      0.00000
```

HSE06 gave these levels at the two edges.

```
 k-point     1 :       0.0000    0.0000    0.0000
  band No.  band energies     occupation
    101       2.5478      2.00000
    102       2.5478      2.00000
    103       2.8737      2.00000
    104       2.9615      2.00000
    105       4.1783      0.00000
    106       4.7340      0.00000
    107       4.7916      0.00000
    108       4.7916      0.00000
```

| Edge on that mesh | r²SCAN+rVV10 (eV) | HSE06 (eV) | Shift (eV) |
|---|---|---|---|
| Valence top | 3.325 | 2.962 | −0.364 |
| Conduction bottom | 4.107 | 4.178 | +0.071 |

With those shifts E_v = 3.324 + (−0.364) = 2.960 eV, and the gap is 4.106 + (0.071) − (2.960) = 1.22 eV. All Fermi levels and transition levels below are measured from this E_v. The defects' own energies stay those of r²SCAN+rVV10. Spin–orbit coupling is left out.

A charged defect is screened by both the electrons and the relaxed ions, so its correction needs the static permittivity.

The tensor is the one that DFT gave for this polymorph's dielectric response, and its principal values are 9.3, 9.3 and 32.9.

| Static permittivity | x | y | z |
|---|---|---|---|
| x | 9.28 | 0.00 | 0.00 |
| y | 0.00 | 9.28 | 0.00 |
| z | 0.00 | 0.00 | 32.88 |

### The chemical potentials

The potentials must add up to the crystal's energy, and mustn't be so high that another phase would grow instead. From the competing phases that the structure search had relaxed in its learned potential, those that bound this region were picked, with the pure elements, and calculated with the supercells' settings. Each takes the form that that potential puts lowest at 0 K, or a nearly equal one, so molecular elements are solids or lone molecules with no thermal energy. A phase whose cell had already been relaxed in DFT, for the crystal's stability, keeps that cell, and only its atoms move.

VASP's last line for each phase is this, with the cell that it's for.

```
Ga4Pd8          1 F= -.23360702E+03 E0= -.23359371E+03  d E =-.266322E-01
Li1I1           1 F= -.29395627E+02 E0= -.29395627E+02  d E =-.539234E-35
Ga4I12          1 F= -.34488456E+03 E0= -.34488456E+03  d E =-.338192E-13
Li4Ga4I16       1 F= -.46313808E+03 E0= -.46313808E+03  d E =-.138827E-11
Li4             1 F= -.92857318E+01 E0= -.92817744E+01  d E =-.791478E-02
Ga4             1 F= -.44131000E+02 E0= -.44128874E+02  d E =-.425191E-02
I4              1 F= -.97364301E+02 E0= -.97364301E+02  d E =-.122608E-12
Pd1             1 F= -.22695751E+02 E0= -.22690832E+02  d E =-.983715E-02
```

A phase's energy is its E0 over its atoms, and its formation energy is that less the pure elements' in the same proportions. For the crystal that is −19.7488 − (0.1429 × (−2.3204) + 0.1429 × (−11.0322) + 0.1429 × (−22.6908) + 0.5714 × (−24.3411)) = −0.691 eV per atom.

| Phase | Space group | Energy (eV/atom) | Formation energy (eV/atom) | In the learned potential | Source | Wall time |
|---|---|---|---|---|---|---|
| GaPd₂ | Pnma | −19.4661 | −0.662 | −0.723 | DFT | 3 min on 16 CPU cores, with the cell held |
| LiI | P6_3mc | −14.6978 | −1.367 | −1.421 | DFT | 19 s on 16 CPU cores, with the cell held |
| GaI₃ | P2_1/c | −21.5553 | −0.541 | −0.590 | DFT | 11 min on 60 CPU cores, with the cell's relaxation |
| LiGaI₄ | P2_1/c | −19.2974 | −0.845 | −0.895 | DFT | 3 min on 60 CPU cores, with the cell held |
| Li | P6_3/mmc | −2.3204 | 0.000 | 0.000 | DFT | 3 min on 16 CPU cores, with the cell's relaxation |
| Ga | Cmce | −11.0322 | 0.000 | 0.000 | DFT | 4 min on 16 CPU cores, with the cell's relaxation |
| I | Cmce | −24.3411 | 0.000 | 0.000 | DFT | 1 min on 16 CPU cores, with the cell held |
| Pd | Fm-3m | −22.6908 | 0.000 | 0.000 | DFT | 9 s on 16 CPU cores, with the cell held |
| LiGaPdI₄ | P4_322 | −19.7488 | −0.691 |  | DFT |  |

A choice has to be made, and the one made here is to raise every other phase by those 69 meV per atom. The crystal then just touches that mixture, and the potentials can move only as far as the mixture's own can. This describes a metastable crystal that is kept from splitting, and a potential can exceed its pure element's by that much.

Writing Δμ for a potential less the pure element's, the crystal requires 0.1429 Δμ(Li) + 0.1429 Δμ(Ga) + 0.1429 Δμ(Pd) + 0.5714 Δμ(I) = −0.691 eV. The region's corners are these, in eV.

| Δμ(Li) | Δμ(Ga) | Δμ(Pd) | Δμ(I) | Phases that it touches |
|---|---|---|---|---|

So the neighbouring phases leave the potentials no room, and there is only one condition, fixed by those rival phases.

### Choosing each defect's site

The small cell has 5 distinct sites, and the widest corners of the atoms' Voronoi cells give 8 distinct voids. Its vectors are (8.467, 0.000, 0.000), (0.000, 8.467, 0.000) and (0.000, 0.000, 12.017) Å.

| Site | Fractional coordinates | In the small cell | Nearest atom (Å) |
|---|---|---|---|
| Li1 | 0.500 0.769 0.500 | 4 |  |
| Ga1 | 0.266 0.000 0.250 | 4 |  |
| Pd1 | 0.968 0.032 0.875 | 4 |  |
| I1 | 0.239 0.535 0.499 | 8 |  |
| I2 | 0.270 0.036 0.515 | 8 |  |
| void 1 | 0.699 0.500 0.250 | 4 | 2.97 |
| void 2 | 0.029 0.729 0.002 | 8 | 2.86 |
| void 3 | 0.499 0.501 0.875 | 4 | 2.69 |
| void 4 | 0.704 0.296 0.375 | 4 | 2.58 |
| void 5 | 0.275 0.207 0.858 | 8 | 2.56 |
| void 6 | 0.746 0.782 0.609 | 8 | 2.46 |
| void 7 | 0.503 0.009 0.871 | 8 | 2.44 |
| void 8 | 0.753 0.211 0.966 | 8 | 2.18 |

Every vacancy, interstitial and antisite was first relaxed, shaken and neutral, in the potential PET-MAD, with the far atoms held, and the lowest site of each kind went on to DFT. Cations and anions were put on one another's sites only where their electronegativities are close. Such a potential knows no charge states, so a charged defect may prefer another site. The table gives the energy that it returned for each, in eV, with a star where the relaxation hadn't ended. The perfect supercell's was −167.350.

| Defect | Sites | Chosen |
|---|---|---|
| Li vacancy | Li1 −162.743 | Li1 |
| Li interstitial | void 1 −171.072; void 2 −171.314; void 3 −170.778; void 4 −171.109; void 5 −171.107; void 6 −170.629; void 7 −170.636; void 8 −170.647 | void 2 |
| Li-on-Ga antisite | Ga1 −166.571 | Ga1 |
| Li-on-Pd antisite | Pd1 −166.911 | Pd1 |
| Ga vacancy | Ga1 −161.377 | Ga1 |
| Ga interstitial | void 1 −170.281; void 2 −170.195; void 3 −169.461; void 4 −169.599; void 5 −169.664; void 6 −169.678; void 7 −169.691; void 8 −170.408 | void 8 |
| Ga-on-Li antisite | Li1 −166.348 | Li1 |
| Ga-on-Pd antisite | Pd1 −165.558 | Pd1 |
| Pd vacancy | Pd1 −163.150 | Pd1 |
| Pd interstitial | void 1 −170.526; void 2 −170.638; void 3 −170.397; void 4 −170.335; void 5 −170.967; void 6 −171.115; void 7 −170.701; void 8 −171.145 | void 8 |
| Pd-on-Li antisite | Li1 −166.594 | Li1 |
| Pd-on-Ga antisite | Ga1 −166.361 | Ga1 |
| Pd-on-I antisite | I1 −167.129; I2 −167.823* | I2 |
| I vacancy | I1 −164.377; I2 −164.551 | I2 |
| I interstitial | void 1 −166.739; void 2 −166.024; void 3 −166.899; void 4 −166.976; void 5 −166.896; void 6 −166.810; void 7 −167.048; void 8 −166.737* | void 7 |
| I-on-Pd antisite | Pd1 −162.655 | Pd1 |

Together these 46 relaxations took 51 s of wall time on 60 CPU cores.

### How a charged supercell is read

A charged supercell has a neutralising background, and its charge meets its own images. The correction is that of Kumagai and Oba: the energy of a point charge's lattice in the permittivity above is taken away, and so is q times the constant by which the potential at the far atoms differs from that point charge's. The scatter about that constant, to which strain, shifted layers and any carrier held far from the defect also add, goes into the error bar. One thing is added to their method. A host atom whose potential misses the far atoms' median by over 1.5 V, and five times their median miss, has usually changed its charge or its bonds. So it and its nearest neighbours aren't counted among the far atoms.

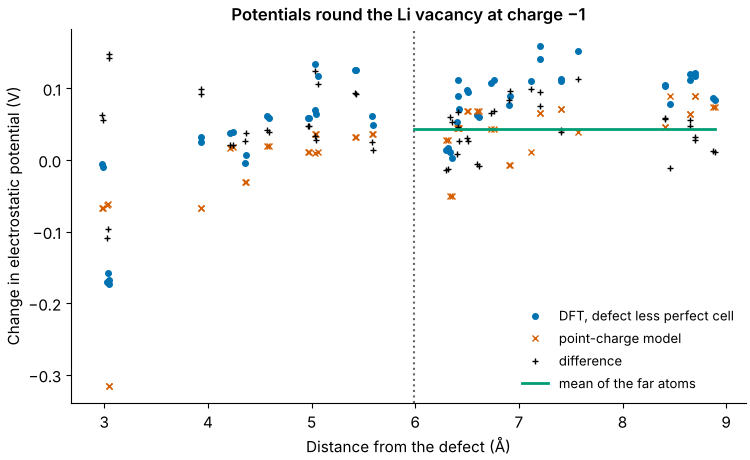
The change in potential at each atom round the Li vacancy at charge −1, against that of a screened point charge. Beyond the dotted line, at 5.99 Å, the difference averages 0.043 V and scatters by 0.035 V.

Each defect's orbitals are measured from the perfect supercell's highest filled level, 3.185 eV, after aligning the two cells' mean potentials. Those well inside its gap, which ends at 1.10 eV on this scale, are listed, with the last filled and first empty ones. That highest level isn't E_v, since the supercell's one k-point misses the true band edges. In the same functional those lie at 0.14 and 0.92 eV on this scale. Atoms are numbered as in each supercell.

An orbital spans 1/Σw² atoms, where w are its shares in the atoms' spheres. The perfect supercell's highest filled and lowest empty orbitals span 27.5 and 29.3. A carrier counts as gone to a band if its orbital spans over 40% as many atoms as that band's, and lies no more than 0.35 eV into the gap from it. If the orbital closely resembles the band's own, twice that depth is allowed. An orbital that spans at most 12 atoms, and is centred within 3.2 Å of the defect, always counts as the defect's own. So does one that is mostly on a single ion, or whose band's edge is itself a level of single ions.

### The defects, one by one

Each energy's error bar adds these in quadrature, in this order: its change with the second sampling of k, the charge times the scatter of the far atoms' potentials, and the energy that the optimiser still expected to gain, or that of the last three steps where a large force was left. The sum goes up to the next 0.01 eV, unless it's within 0.003 eV of the one below, and is never under 0.01 eV. In VASP's lines F is the free energy and E0 the energy without smearing, which is the one used, and the count of steps starts again whenever the program did. Each defect's first charges were guessed from its ions' nominal charges or valence electrons, and go up to three steps towards neutral or just past it. The cheaper defects at least got a further charge where the last had a half-filled level or lost a carrier to a band, and some a second start where two charges had relaxed to different structures. Where a cation can lose or gain a lone pair, a charge two away from the nominal one was also started that way, though its carriers may have ended elsewhere, as its orbitals show. A transition level's error bar is found in the same way, from the difference of its two states' changes with k and from their other parts, over the change of charge.

The nominal charges, +1 for Li, +1 for Ga, +2 for Pd and −1 for I, balance the formula and choose the charges and dopants that are tried. They needn't be the ions' real ones.

#### The Li vacancy, on site Li1

##### Charge +1, started with one Ga oxidised by two

VASP printed this energy after each step of the relaxation, in eV, and then these last iterations.

```
   1 F= -.10910528E+04 E0= -.10910505E+04  d E =-.454491E-02
   1 F= -.10997227E+04 E0= -.10997175E+04  d E =-.104648E-01
   1 F= -.11020395E+04 E0= -.11020303E+04  d E =-.183066E-01
   1 F= -.11032006E+04 E0= -.11032002E+04  d E =-.784260E-03
   1 F= -.11036241E+04 E0= -.11036241E+04  d E =-.678166E-08
   1 F= -.11036944E+04 E0= -.11036944E+04  d E =-.443247E-08
   1 F= -.11037263E+04 E0= -.11037263E+04  d E =-.377265E-08
   1 F= -.11037414E+04 E0= -.11037414E+04  d E =-.279213E-08
   1 F= -.11037479E+04 E0= -.11037479E+04  d E =-.263119E-08
   1 F= -.11037526E+04 E0= -.11037526E+04  d E =-.423515E-08
   1 F= -.11037551E+04 E0= -.11037551E+04  d E =-.658400E-08
   1 F= -.11037569E+04 E0= -.11037569E+04  d E =-.103509E-07
   1 F= -.11037564E+04 E0= -.11037564E+04  d E =-.154342E-07

       N       E                     dE             d eps       ncg     rms          rms(c)
...
DAV:   6    -0.110375705056E+04    0.63236E-02   -0.11155E-01   608   0.934E-01    0.402E-01
DAV:   7    -0.110375719557E+04   -0.14501E-03   -0.27439E-02   480   0.524E-01    0.426E-01
DAV:   8    -0.110375668623E+04    0.50933E-03   -0.41820E-03   568   0.229E-01    0.333E-01
DAV:   9    -0.110375646731E+04    0.21893E-03   -0.10907E-03   424   0.924E-02    0.176E-01
DAV:  10    -0.110375644246E+04    0.24843E-04   -0.11862E-03   424   0.109E-01    0.104E-01
DAV:  11    -0.110375641182E+04    0.30639E-04   -0.32476E-04   240   0.833E-02
   1 F= -.11037564E+04 E0= -.11037564E+04  d E =-.154342E-07

  free  energy   TOTEN  =     -1103.75641182 eV
  energy  without entropy=    -1103.75641181  energy(sigma->0) =    -1103.75641182
```

It started from the atoms of charge −1, with that cation's neighbours drawn in. In 13 steps F fell by 12.70 eV, E0 ended at −1103.7564 eV, and the largest force ended at 0.085 eV/Å. Its electrons are even in number, and this run had no unpaired spins. The relaxation and the second sampling of k took 28 min of wall time on 16 CPU cores.

Its atoms are Li 1 to 7, Ga 8 to 15, Pd 16 to 23 and I 24 to 55. These are the relaxed atoms nearest to the defect, and any others that moved far.

| Atom | From the defect (Å) | Offset x, y, z (Å) | Moved (Å) |
|---|---|---|---|
| I28 | 2.96 | −1.96 2.21 0.22 | 0.08 |
| I40 | 2.98 | −2.19 −2.02 0.00 | 0.02 |
| I36 | 3.01 | 2.03 2.22 −0.16 | 0.06 |
| I50 | 3.01 | 2.25 −2.01 0.05 | 0.04 |
| I49 | 3.05 | −0.32 −0.12 −3.03 | 0.06 |
| I43 | 3.12 | 0.38 −0.12 3.10 | 0.12 |
| Ga9 | 4.00 | 1.99 1.89 2.90 | 0.12 |
| Ga8 | 4.00 | −1.97 1.88 −2.93 | 0.08 |
| Ga15 | 4.18 | −4.16 −0.37 0.11 | 0.13 |
| Ga11 | 4.24 | 4.23 −0.36 0.00 | 0.04 |
| Li6 | 4.35 | −2.28 −2.25 −2.94 | 0.08 |
| Li5 | 4.42 | 2.35 −2.26 2.98 | 0.06 |
| Pd23 | 4.52 | −3.97 1.62 −1.42 | 0.09 |
| Pd21 | 4.61 | 4.04 1.62 1.50 | 0.06 |

VASP's levels round the last filled one were these, in eV.

```
 k-point     1 :       0.2300   -0.2300   -0.2500
  band No.  band energies     occupation
    202       2.7590      2.00000
    203       2.8066      2.00000
    204       2.8739      2.00000
    205       2.9158      2.00000
    206       2.9365      2.00000
    207       2.9606      2.00000
    208       3.1113      0.00000
    209       4.2481      0.00000
    210       4.4907      0.00000
    211       4.5362      0.00000
    212       4.6224      0.00000
    213       4.6625      0.00000
```

The mean potential at the atoms differs from the perfect cell's so that +0.121 eV is added to each, and the perfect cell's highest filled level, 3.185 eV, is taken away. The shares are from VASP's projections on the atoms.

| Band | Level (eV) | Filling | Atoms spanned | Largest shares |
|---|---|---|---|---|
| 207 | −0.10 | 1.00 | 22.1 | Pd20 9%, Pd21 8%, Pd17 7% |
| 208 | 0.05 | 0.00 | 27.6 | Pd23 7%, Pd22 6%, Pd18 6% |

The orbital that holds the hole, or part of it, spans 27.6 atoms and lies near the valence band's edge, so the hole has gone to the band. From this start the defect doesn't localise that carrier, so this isn't counted as a charge state of its own. The carrier is taken as free, which leaves out any weaker binding.

##### Charge 0

VASP printed this energy after each step of the relaxation, in eV, and then these last iterations.

```
   1 F= -.11001332E+04 E0= -.11001332E+04  d E =-.762565E-04  mag=     0.9984
   1 F= -.11006138E+04 E0= -.11006138E+04  d E =-.110061E+04  mag=     0.9989
   2 F= -.11006524E+04 E0= -.11006523E+04  d E =-.110065E+04  mag=     0.9993
   3 F= -.11006623E+04 E0= -.11006623E+04  d E =-.110066E+04  mag=     0.9994
   4 F= -.11006647E+04 E0= -.11006647E+04  d E =-.110066E+04  mag=     0.9995
   5 F= -.11006657E+04 E0= -.11006656E+04  d E =-.110067E+04  mag=     0.9995
   1 F= -.11006665E+04 E0= -.11006665E+04  d E =-.259083E-04  mag=     0.9995

       N       E                     dE             d eps       ncg     rms          rms(c)
...
DAV:   2    -0.110068174183E+04    0.33871E-01   -0.18041E-01  1136   0.156E+00    0.764E-01
DAV:   3    -0.110066870073E+04    0.13041E-01   -0.58699E-02   928   0.895E-01    0.422E-01
DAV:   4    -0.110066689567E+04    0.18051E-02   -0.24586E-02  1056   0.560E-01    0.235E-01
DAV:   5    -0.110066646678E+04    0.42888E-03   -0.55186E-03  1040   0.213E-01    0.106E-01
DAV:   6    -0.110066655705E+04   -0.90267E-04   -0.17623E-03  1088   0.106E-01    0.146E-01
DAV:   7    -0.110066652552E+04    0.31534E-04   -0.17229E-04   472   0.535E-02
   1 F= -.11006665E+04 E0= -.11006665E+04  d E =-.259083E-04  mag=     0.9995

  free  energy   TOTEN  =     -1100.66652552 eV
  energy  without entropy=    -1100.66649961  energy(sigma->0) =    -1100.66651256
```

It started from PET-MAD's structure, with the bonds round one or two ions bent to hold the extra charge, slightly shaken. In 7 steps F fell by 0.53 eV, E0 ended at −1100.6665 eV, and the largest force ended at 0.015 eV/Å. The cell's moment is 1.00 μB. The relaxation and the second sampling of k took 14 min of wall time on 16 CPU cores.

Its atoms are Li 1 to 7, Ga 8 to 15, Pd 16 to 23 and I 24 to 55. These are the relaxed atoms nearest to the defect, and any others that moved far or hold much spin, with the moments that VASP found in their spheres.

| Atom | From the defect (Å) | Offset x, y, z (Å) | Moved (Å) | Moment (μB) |
|---|---|---|---|---|
| I28 | 2.98 | −1.98 2.22 0.16 | 0.03 | 0.05 |
| I36 | 2.98 | 1.98 2.22 −0.17 | 0.04 | 0.04 |
| I40 | 3.02 | −2.24 −2.02 −0.04 | 0.04 | 0.01 |
| I50 | 3.02 | 2.23 −2.03 0.04 | 0.05 | 0.01 |
| I49 | 3.05 | −0.32 −0.11 −3.03 | 0.04 | 0.01 |
| I43 | 3.06 | 0.33 −0.11 3.04 | 0.07 | 0.01 |
| Ga9 | 3.98 | 1.96 1.89 2.91 | 0.11 | 0.00 |
| Ga8 | 3.99 | −1.96 1.89 −2.92 | 0.10 | 0.00 |
| Ga11 | 4.21 | 4.19 −0.37 0.00 | 0.04 | 0.00 |
| Ga15 | 4.22 | −4.20 −0.37 0.06 | 0.08 | 0.00 |
| Li5 | 4.37 | 2.30 −2.25 2.95 | 0.07 | 0.00 |
| Li6 | 4.37 | −2.30 −2.25 −2.96 | 0.07 | 0.00 |
| Pd23 | 4.56 | −4.00 1.62 −1.46 | 0.07 | 0.07 |
| Pd21 | 4.56 | 4.00 1.62 1.49 | 0.05 | 0.03 |

VASP's levels round the last filled one were these, in eV.

```
 spin component 1
 k-point     1 :       0.2300   -0.2300   -0.2500
  band No.  band energies     occupation
    203       2.8101      1.00000
    204       2.8670      1.00000
    205       2.9034      1.00000
    206       2.9425      1.00000
    207       2.9635      1.00000
    208       3.0793      0.99975
    209       4.2192      0.00000
    210       4.4881      0.00000
    211       4.5137      0.00000
    212       4.6310      0.00000
    213       4.6622      0.00000
    214       4.7213      0.00000
 spin component 2
 k-point     1 :       0.2300   -0.2300   -0.2500
  band No.  band energies     occupation
    202       2.8080      1.00000
    203       2.8513      1.00000
    204       2.9246      1.00000
    205       2.9791      1.00000
    206       2.9922      1.00000
    207       3.0132      1.00000
    208       3.1779      0.00025
    209       4.2526      0.00000
    210       4.5084      0.00000
    211       4.5481      0.00000
    212       4.6478      0.00000
    213       4.6808      0.00000
```

The mean potential at the atoms differs from the perfect cell's so that +0.090 eV is added to each, and the perfect cell's highest filled level, 3.185 eV, is taken away. The shares are from VASP's projections on the atoms.

| Spin | Band | Level (eV) | Filling | Atoms spanned | Largest shares |
|---|---|---|---|---|---|
| up | 208 | −0.02 | 1.00 | 28.6 | Pd22 6%, Pd18 6%, Pd23 6% |
| up | 209 | 1.12 | 0.00 | 29.7 | Pd20 6%, Pd16 6%, Pd18 6% |
| down | 207 | −0.08 | 1.00 | 21.9 | Pd20 10%, Pd21 8%, Pd17 6% |
| down | 208 | 0.08 | 0.00 | 25.7 | Pd23 8%, Pd22 6%, I28 6% |

The orbital that holds the hole, or part of it, spans 25.7 atoms and lies near the valence band's edge, so the hole has gone to the band. From this start the defect doesn't localise that carrier, so this isn't counted as a charge state of its own. The carrier is taken as free, which leaves out any weaker binding.

##### Charge −1

VASP printed this energy after each step of the relaxation, in eV, and then these last iterations.

```
   1 F= -.10973840E+04 E0= -.10973840E+04  d E =-.535591E-12
   1 F= -.10974769E+04 E0= -.10974769E+04  d E =-.109748E+04
   2 F= -.10974904E+04 E0= -.10974904E+04  d E =-.109749E+04
   3 F= -.10974971E+04 E0= -.10974971E+04  d E =-.109750E+04
   4 F= -.10975024E+04 E0= -.10975024E+04  d E =-.109750E+04
   5 F= -.10975053E+04 E0= -.10975053E+04  d E =-.109751E+04
   6 F= -.10975078E+04 E0= -.10975078E+04  d E =-.109751E+04
   1 F= -.10975088E+04 E0= -.10975088E+04  d E =-.896031E-16

       N       E                     dE             d eps       ncg     rms          rms(c)
...
DAV:   2    -0.109753885937E+04    0.77942E-01   -0.82278E-01   588   0.307E+00    0.130E+00
DAV:   3    -0.109751156746E+04    0.27292E-01   -0.13763E-01   480   0.115E+00    0.842E-01
DAV:   4    -0.109750849205E+04    0.30754E-02   -0.62495E-02   600   0.740E-01    0.404E-01
DAV:   5    -0.109750902118E+04   -0.52913E-03   -0.17279E-02   560   0.430E-01    0.333E-01
DAV:   6    -0.109750892778E+04    0.93400E-04   -0.22883E-03   568   0.189E-01    0.276E-01
DAV:   7    -0.109750883105E+04    0.96728E-04   -0.58357E-04   416   0.896E-02
   1 F= -.10975088E+04 E0= -.10975088E+04  d E =-.896031E-16

  free  energy   TOTEN  =     -1097.50883105 eV
  energy  without entropy=    -1097.50883105  energy(sigma->0) =    -1097.50883105
```

At this charge every ion could keep its nominal one. It started from the perfect crystal's positions, slightly shaken. In 8 steps F fell by 0.12 eV, E0 ended at −1097.5088 eV, and the largest force ended at 0.039 eV/Å. Its electrons are even in number, and this run had no unpaired spins. The relaxation and the second sampling of k took 11 min of wall time on 16 CPU cores.

Its atoms are Li 1 to 7, Ga 8 to 15, Pd 16 to 23 and I 24 to 55. These are the relaxed atoms nearest to the defect, and any others that moved far.

| Atom | From the defect (Å) | Offset x, y, z (Å) | Moved (Å) |
|---|---|---|---|
| I28 | 2.98 | −1.97 2.22 0.13 | 0.05 |
| I36 | 2.99 | 1.97 2.23 −0.14 | 0.05 |
| I50 | 3.03 | 2.24 −2.04 0.04 | 0.06 |
| I40 | 3.03 | −2.26 −2.03 −0.04 | 0.06 |
| I49 | 3.05 | −0.32 −0.12 −3.03 | 0.05 |
| I43 | 3.05 | 0.32 −0.12 3.03 | 0.05 |
| Ga8 | 3.93 | −1.94 1.89 −2.84 | 0.17 |
| Ga9 | 3.93 | 1.95 1.89 2.85 | 0.16 |
| Ga11 | 4.21 | 4.20 −0.36 −0.02 | 0.05 |
| Ga15 | 4.24 | −4.22 −0.36 0.01 | 0.03 |
| Li5 | 4.36 | 2.30 −2.25 2.95 | 0.08 |
| Li6 | 4.36 | −2.30 −2.25 −2.95 | 0.08 |
| Pd21 | 4.57 | 4.01 1.61 1.49 | 0.07 |
| Pd23 | 4.59 | −4.02 1.62 −1.49 | 0.07 |

VASP's levels round the last filled one were these, in eV.

```
 k-point     1 :       0.2300   -0.2300   -0.2500
  band No.  band energies     occupation
    203       2.8624      2.00000
    204       2.9166      2.00000
    205       2.9643      2.00000
    206       2.9926      2.00000
    207       3.0184      2.00000
    208       3.1411      2.00000
    209       4.2230      0.00000
    210       4.5043      0.00000
    211       4.5268      0.00000
    212       4.6583      0.00000
    213       4.6834      0.00000
    214       4.7611      0.00000
```

The mean potential at the atoms differs from the perfect cell's so that +0.058 eV is added to each, and the perfect cell's highest filled level, 3.185 eV, is taken away. The shares are from VASP's projections on the atoms.

| Band | Level (eV) | Filling | Atoms spanned | Largest shares |
|---|---|---|---|---|
| 208 | 0.01 | 1.00 | 26.9 | Pd18 7%, Pd22 7%, Pd23 6% |
| 209 | 1.10 | 0.00 | 28.7 | Pd20 7%, Pd16 6%, Pd18 6% |

VASP's potentials at the atoms were these, in eV.

```
       1 -28.6851       2 -28.7417       3 -28.7587       4 -28.7176       5 -28.5950
       6 -28.6059       7 -28.7595       8 -71.8492       9 -71.8455      10 -71.9500
      11 -71.8843      12 -71.9306      13 -71.9299      14 -71.9511      15 -71.8853
      16 -81.6727      17 -81.7277      18 -81.6649      19 -81.7132      20 -81.7674
      21 -81.7180      22 -81.7572      23 -81.7068      24 -97.1456      25 -97.1850
      26 -97.1487      27 -97.1842      28 -97.1663      29 -97.2188      30 -97.2651
      31 -97.2613      32 -97.1263      33 -97.2104      34 -97.1333      35 -97.2036
      36 -97.1690      37 -97.2513      38 -97.2221      39 -97.2559      40 -96.9253
      41 -97.1503      42 -97.2153      43 -96.8941      44 -97.2659      45 -97.2860
      46 -97.1899      47 -97.3028      48 -97.1930      49 -96.9218      50 -96.9028
      51 -97.1730      52 -97.2772      53 -97.3257      54 -97.2595      55 -97.1750
```

The point-charge model gives +0.103 eV for the images. Beyond 5.99 Å the 31 far atoms' potentials differ from the model's by +0.043 V, with a scatter of 0.035 V. So E_corr = 0.103 − (−1)(0.043) = +0.146 eV.

E_defect − E_perfect = −1097.5088 − (−1105.9636) = 8.455 eV.

With the second sampling of k the same atoms gave this.

```
   1 F= -.10976397E+04 E0= -.10976397E+04  d E =-.915994E-18
```

There the difference is −1097.6398 − (−1106.0964) = 8.457 eV. The error bar is √(0.002² + 0.035² + 0.001²), which is rounded to 0.04 eV.

Against the pure elements, with E_F = 0, E_f = 8.455 + (0.146) + (−2.320) + (−1)(2.960) = 3.32 ± 0.04 eV. It becomes 3.32 + (−2.38) = 0.94 eV when fixed by the rival phases.

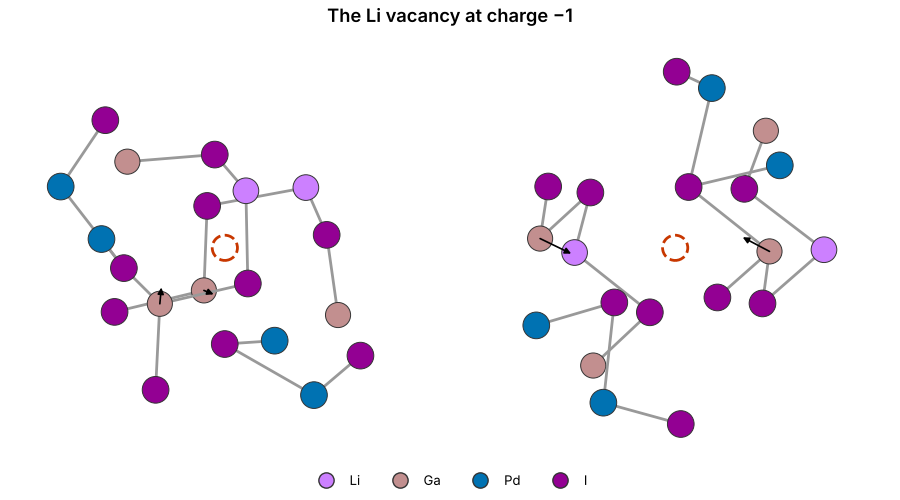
The relaxed atoms within 5.1 Å of the Li vacancy at charge −1, in two views. The dashed ring is the site that was emptied. An arrow starts at an atom's new place and shows the move that brought it there, 6 times enlarged, where that is over 0.1 Å.

##### Its transition levels

Only charge −1 counts as a state of its own, so no level is found.

#### The Li interstitial, from void 2

##### Charge +1

VASP printed this energy after each step of the relaxation, in eV, and then these last iterations.

```
   1 F= -.11139785E+04 E0= -.11139785E+04  d E =-.297533E-20
   1 F= -.11140246E+04 E0= -.11140246E+04  d E =-.111402E+04
   2 F= -.11140323E+04 E0= -.11140323E+04  d E =-.111403E+04
   3 F= -.11140370E+04 E0= -.11140370E+04  d E =-.111404E+04
   4 F= -.11140387E+04 E0= -.11140387E+04  d E =-.111404E+04
   5 F= -.11140399E+04 E0= -.11140399E+04  d E =-.111404E+04
   1 F= -.11140403E+04 E0= -.11140403E+04  d E =-.300418E-21

       N       E                     dE             d eps       ncg     rms          rms(c)
...
DAV:   2    -0.111406064388E+04    0.47094E-01   -0.34372E-01   580   0.201E+00    0.925E-01
DAV:   3    -0.111404221103E+04    0.18433E-01   -0.70602E-02   472   0.788E-01    0.607E-01
DAV:   4    -0.111404032408E+04    0.18870E-02   -0.35462E-02   608   0.496E-01    0.277E-01
DAV:   5    -0.111404047606E+04   -0.15198E-03   -0.85420E-03   488   0.296E-01    0.250E-01
DAV:   6    -0.111404039958E+04    0.76479E-04   -0.13367E-03   504   0.131E-01    0.185E-01
DAV:   7    -0.111404034046E+04    0.59121E-04   -0.23131E-04   232   0.617E-02
   1 F= -.11140403E+04 E0= -.11140403E+04  d E =-.300418E-21

  free  energy   TOTEN  =     -1114.04034046 eV
  energy  without entropy=    -1114.04034046  energy(sigma->0) =    -1114.04034046
```

At this charge every ion could keep its nominal one. It started from PET-MAD's structure, slightly shaken. In 7 steps F fell by 0.06 eV, E0 ended at −1114.0403 eV, and the largest force ended at 0.023 eV/Å. Its electrons are even in number, and this run had no unpaired spins. The relaxation and the second sampling of k took 8 min of wall time on 16 CPU cores.

Its atoms are Li 1 to 9, Ga 10 to 17, Pd 18 to 25 and I 26 to 57. These are the relaxed atoms nearest to the defect, and any others that moved far.

| Atom | From the defect (Å) | Offset x, y, z (Å) | Moved (Å) |
|---|---|---|---|
| Li9 (the defect's) | 0.00 | 0.00 0.00 0.00 |  |
| I47 | 2.88 | 0.32 −0.01 −2.86 | 0.04 |
| I39 | 2.89 | −0.35 −0.02 2.87 | 0.05 |
| I53 | 2.96 | 1.98 −2.21 0.04 | 0.05 |
| I27 | 2.98 | −2.03 −2.18 −0.05 | 0.05 |
| I57 | 2.99 | 2.24 1.97 −0.19 | 0.05 |
| I32 | 3.01 | −2.27 1.96 0.19 | 0.05 |
| Pd20 | 3.06 | 0.30 2.64 1.52 | 0.06 |
| Pd22 | 3.07 | −0.34 2.65 −1.52 | 0.06 |
| Ga16 | 3.94 | −0.04 −3.94 0.01 | 0.06 |
| Li7 | 4.15 | 1.94 −1.98 3.09 | 0.11 |
| Li2 | 4.17 | −1.97 −1.98 −3.10 | 0.11 |
| Ga10 | 4.49 | 2.27 2.36 3.08 | 0.10 |
| Ga15 | 4.51 | −2.29 2.35 −3.09 | 0.09 |

These pairs are much closer than any of their kind in the perfect crystal: Pd–Li at 3.06 Å and Pd–Li at 3.07 Å.

VASP's levels round the last filled one were these, in eV.

```
 k-point     1 :       0.2300   -0.2300   -0.2500
  band No.  band energies     occupation
    203       2.9297      2.00000
    204       3.0049      2.00000
    205       3.0293      2.00000
    206       3.0957      2.00000
    207       3.1257      2.00000
    208       3.2474      2.00000
    209       4.3052      0.00000
    210       4.5698      0.00000
    211       4.6405      0.00000
    212       4.7633      0.00000
    213       4.7890      0.00000
    214       4.8715      0.00000
```

The mean potential at the atoms differs from the perfect cell's so that −0.047 eV is added to each, and the perfect cell's highest filled level, 3.185 eV, is taken away. The shares are from VASP's projections on the atoms.

| Band | Level (eV) | Filling | Atoms spanned | Largest shares |
|---|---|---|---|---|
| 208 | 0.01 | 1.00 | 18.5 | Pd24 11%, Pd21 10%, Pd18 8% |
| 209 | 1.07 | 0.00 | 26.3 | Pd22 8%, Pd19 7%, Pd20 7% |

VASP's potentials at the atoms were these, in eV.

```
       1 -28.4946       2 -28.5251       3 -28.4789       4 -28.6630       5 -28.4951
       6 -28.4639       7 -28.5403       8 -28.6519       9 -28.8084      10 -71.7790
      11 -71.6901      12 -71.8169      13 -71.6902      14 -71.6915      15 -71.7762
      16 -71.8227      17 -71.8484      18 -81.5802      19 -81.7018      20 -81.6698
      21 -81.5171      22 -81.6838      23 -81.5359      24 -81.5628      25 -81.6794
      26 -96.9485      27 -97.2401      28 -97.0291      29 -96.9777      30 -97.2280
      31 -97.0504      32 -97.2916      33 -97.0999      34 -96.9738      35 -96.9756
      36 -97.0267      37 -97.0125      38 -97.0584      39 -97.3061      40 -97.1458
      41 -97.0466      42 -97.0397      43 -96.9968      44 -96.9968      45 -96.9506
      46 -97.0507      47 -97.2938      48 -97.0734      49 -97.1736      50 -97.0014
      51 -96.9954      52 -96.9287      53 -97.2401      54 -97.2297      55 -97.0764
      56 -97.0553      57 -97.2878
```

The point-charge model gives +0.103 eV for the images. Beyond 5.99 Å the 30 far atoms' potentials differ from the model's by −0.046 V, with a scatter of 0.039 V. So E_corr = 0.103 − (+1)(−0.046) = +0.149 eV.

E_defect − E_perfect = −1114.0403 − (−1105.9636) = −8.077 eV.

With the second sampling of k the same atoms gave this.

```
   1 F= -.11141777E+04 E0= -.11141777E+04  d E =-.280338E-21
```

There the difference is −1114.1777 − (−1106.0964) = −8.081 eV. The error bar is √(0.005² + 0.039² + 0.000²), which is rounded to 0.04 eV.

Against the pure elements, with E_F = 0, E_f = −8.077 + (0.149) − (−2.320) + (+1)(2.960) = −2.65 ± 0.04 eV. It becomes −2.65 − (−2.38) = −0.27 eV when fixed by the rival phases.

##### Charge 0

VASP printed this energy after each step of the relaxation, in eV, and then these last iterations.

```
   1 F= -.11094585E+04 E0= -.11094585E+04  d E =-.228925E-04  mag=     1.0019
   1 F= -.11097697E+04 E0= -.11097697E+04  d E =-.110977E+04  mag=     0.9995
   2 F= -.11098007E+04 E0= -.11098006E+04  d E =-.110980E+04  mag=     0.9994
   3 F= -.11098078E+04 E0= -.11098078E+04  d E =-.110981E+04  mag=     0.9998
   4 F= -.11098106E+04 E0= -.11098106E+04  d E =-.110981E+04  mag=     0.9997
   5 F= -.11098114E+04 E0= -.11098114E+04  d E =-.110981E+04  mag=     0.9995
   6 F= -.11098124E+04 E0= -.11098124E+04  d E =-.110981E+04  mag=     0.9997
   1 F= -.11098125E+04 E0= -.11098125E+04  d E =-.125562E-04  mag=     0.9998

       N       E                     dE             d eps       ncg     rms          rms(c)
...
DAV:   3    -0.110981837400E+04    0.30556E-01   -0.11173E-01   976   0.111E+00    0.826E-01
DAV:   4    -0.110981340240E+04    0.49716E-02   -0.61841E-02  1184   0.709E-01    0.433E-01
DAV:   5    -0.110981281024E+04    0.59216E-03   -0.19219E-02  1120   0.452E-01    0.273E-01
DAV:   6    -0.110981279752E+04    0.12712E-04   -0.36628E-03  1144   0.182E-01    0.282E-01
DAV:   7    -0.110981263752E+04    0.16001E-03   -0.38088E-04   592   0.707E-02    0.164E-01
DAV:   8    -0.110981253555E+04    0.10197E-03   -0.76956E-04   872   0.767E-02
   1 F= -.11098125E+04 E0= -.11098125E+04  d E =-.125562E-04  mag=     0.9998

  free  energy   TOTEN  =     -1109.81253555 eV
  energy  without entropy=    -1109.81252299  energy(sigma->0) =    -1109.81252927
```

It started from PET-MAD's structure, with the bonds round one or two ions bent to hold the extra charge, slightly shaken. In 8 steps F fell by 0.35 eV, E0 ended at −1109.8125 eV, and the largest force ended at 0.023 eV/Å. The cell's moment is 1.00 μB. The relaxation and the second sampling of k took 15 min of wall time on 16 CPU cores.

Its atoms are Li 1 to 9, Ga 10 to 17, Pd 18 to 25 and I 26 to 57. These are the relaxed atoms nearest to the defect, and any others that moved far or hold much spin, with the moments that VASP found in their spheres.

| Atom | From the defect (Å) | Offset x, y, z (Å) | Moved (Å) | Moment (μB) |
|---|---|---|---|---|
| Li9 (the defect's) | 0.00 | 0.00 0.00 0.00 |  | 0.00 |
| I47 | 2.88 | 0.32 −0.13 −2.86 | 0.08 | 0.01 |
| I39 | 2.89 | −0.36 −0.15 2.87 | 0.09 | 0.02 |
| I57 | 2.96 | 2.28 1.88 −0.20 | 0.05 | 0.02 |
| I32 | 2.98 | −2.30 1.88 0.20 | 0.04 | 0.02 |
| I53 | 3.02 | 1.99 −2.27 0.04 | 0.05 | 0.01 |
| I27 | 3.04 | −2.02 −2.26 −0.05 | 0.05 | 0.00 |
| Pd22 | 3.09 | −0.43 2.65 −1.53 | 0.19 | 0.07 |
| Pd20 | 3.09 | 0.42 2.65 1.52 | 0.21 | 0.06 |
| Ga16 | 4.02 | −0.03 −4.02 0.02 | 0.05 | 0.02 |
| Li7 | 4.18 | 1.94 −2.04 3.09 | 0.10 | 0.00 |
| Li2 | 4.19 | −1.96 −2.03 −3.09 | 0.09 | 0.00 |
| Ga10 | 4.48 | 2.33 2.27 3.08 | 0.12 | 0.03 |
| Ga15 | 4.49 | −2.32 2.27 −3.10 | 0.12 | 0.03 |

These pairs are much closer than any of their kind in the perfect crystal: Pd–Li at 3.09 Å and Pd–Li at 3.09 Å.

VASP's levels round the last filled one were these, in eV.

```
 spin component 1
 k-point     1 :       0.2300   -0.2300   -0.2500
  band No.  band energies     occupation
    204       2.9686      1.00000
    205       3.0000      1.00000
    206       3.0869      1.00000
    207       3.1014      1.00000
    208       3.2056      1.00000
    209       4.1421      0.99989
    210       4.5181      0.00000
    211       4.5764      0.00000
    212       4.7603      0.00000
    213       4.7833      0.00000
    214       4.8431      0.00000
    215       4.8958      0.00000
 spin component 2
 k-point     1 :       0.2300   -0.2300   -0.2500
  band No.  band energies     occupation
    203       2.9549      1.00000
    204       2.9956      1.00000
    205       3.0285      1.00000
    206       3.1050      1.00000
    207       3.1226      1.00000
    208       3.2271      1.00000
    209       4.2464      0.00011
    210       4.5786      0.00000
    211       4.6211      0.00000
    212       4.8040      0.00000
    213       4.8216      0.00000
    214       4.8708      0.00000
```

The mean potential at the atoms differs from the perfect cell's so that −0.080 eV is added to each, and the perfect cell's highest filled level, 3.185 eV, is taken away. The shares are from VASP's projections on the atoms.

| Spin | Band | Level (eV) | Filling | Atoms spanned | Largest shares |
|---|---|---|---|---|---|
| up | 209 | 0.88 | 1.00 | 21.5 | Pd22 9%, Pd20 9%, Pd19 8% |
| up | 210 | 1.25 | 0.00 | 27 | Pd25 8%, Pd23 6%, Pd19 6% |
| down | 208 | −0.04 | 1.00 | 20.8 | Pd24 10%, Pd21 9%, Pd18 7% |
| down | 209 | 0.98 | 0.00 | 24.2 | Pd22 8%, Pd19 8%, Pd25 7% |

The orbital that holds the electron, or part of it, spans 21.5 atoms and lies near the conduction band's edge, so the electron has gone to the band. From this start the defect doesn't localise that carrier, so this isn't counted as a charge state of its own. The carrier is taken as free, which leaves out any weaker binding.

##### Its transition levels

Only charge +1 counts as a state of its own, so no level is found.

#### The Li-on-Ga antisite, on site Ga1

##### Charge 0

VASP printed this energy after each step of the relaxation, in eV, and then these last iterations.

```
   1 F= -.10970310E+04 E0= -.10970299E+04  d E =-.236476E-02
   1 F= -.10971675E+04 E0= -.10971672E+04  d E =-.109717E+04
   2 F= -.10972064E+04 E0= -.10972063E+04  d E =-.109721E+04
   3 F= -.10972293E+04 E0= -.10972293E+04  d E =-.109723E+04
   4 F= -.10972432E+04 E0= -.10972432E+04  d E =-.109724E+04
   5 F= -.10972485E+04 E0= -.10972484E+04  d E =-.109725E+04
   6 F= -.10972558E+04 E0= -.10972558E+04  d E =-.109726E+04
   7 F= -.10972584E+04 E0= -.10972583E+04  d E =-.109726E+04
   1 F= -.10972597E+04 E0= -.10972596E+04  d E =-.332482E-04

       N       E                     dE             d eps       ncg     rms          rms(c)
...
DAV:   3    -0.109730799274E+04    0.28392E-01   -0.12237E+00   480   0.262E+00    0.256E+00
DAV:   4    -0.109725664687E+04    0.51346E-01   -0.34249E-01   440   0.147E+00    0.542E-01
DAV:   5    -0.109725947950E+04   -0.28326E-02   -0.35941E-02   464   0.615E-01    0.338E-01
DAV:   6    -0.109725959861E+04   -0.11911E-03   -0.10142E-02   552   0.287E-01    0.166E-01
DAV:   7    -0.109725967754E+04   -0.78935E-04   -0.17019E-03   448   0.159E-01    0.128E-01
DAV:   8    -0.109725966373E+04    0.13807E-04   -0.59091E-04   296   0.101E-01
   1 F= -.10972597E+04 E0= -.10972596E+04  d E =-.332482E-04

  free  energy   TOTEN  =     -1097.25966373 eV
  energy  without entropy=    -1097.25963049  energy(sigma->0) =    -1097.25964711
```

It started from PET-MAD's structure, slightly shaken. In 9 steps F fell by 0.23 eV, E0 ended at −1097.2596 eV, and the largest force ended at 0.023 eV/Å. Its electrons are even in number, and this run had no unpaired spins. The relaxation and the second sampling of k took 11 min of wall time on 16 CPU cores.

Its atoms are Li 1 to 9, Ga 10 to 16, Pd 17 to 24 and I 25 to 56. These are the relaxed atoms nearest to the defect, and any others that moved far.

| Atom | From the defect (Å) | Offset x, y, z (Å) | Moved (Å) |
|---|---|---|---|
| Li9 (the defect's) | 0.00 | 0.00 0.00 0.00 | 0.24 |
| I34 | 2.74 | 1.65 −2.19 −0.03 | 0.27 |
| I43 | 2.74 | 1.64 2.19 0.06 | 0.26 |
| Pd23 | 3.08 | −2.42 0.40 −1.87 | 0.45 |
| Pd20 | 3.10 | −2.42 −0.39 1.90 | 0.45 |
| I40 | 3.18 | −0.18 −0.15 −3.17 | 0.16 |
| I45 | 3.21 | −0.18 0.16 3.20 | 0.16 |
| I54 | 3.27 | −2.57 −2.01 −0.24 | 0.40 |
| I32 | 3.28 | −2.57 2.02 0.27 | 0.40 |
| Li8 | 3.83 | 1.79 2.02 −2.71 | 0.29 |
| Li1 | 3.84 | 1.79 −2.01 2.74 | 0.29 |
| Li3 | 4.08 | −0.39 −4.06 −0.03 | 0.24 |
| Li7 | 4.09 | −0.40 4.07 0.06 | 0.24 |
| I31 | 4.63 | 3.72 −0.31 −2.74 | 0.08 |
| Ga15 | 4.75 | −2.47 2.37 −3.29 | 0.32 |
| Ga13 | 4.77 | −2.47 −2.36 3.32 | 0.32 |

These pairs are much closer than any of their kind in the perfect crystal: Li–Pd at 3.08 Å and Pd–Li at 3.10 Å.

VASP's levels round the last filled one were these, in eV.

```
 k-point     1 :       0.2300   -0.2300   -0.2500
  band No.  band energies     occupation
    197       2.8075      2.00000
    198       2.8599      2.00000
    199       2.9606      2.00000
    200       2.9843      2.00000
    201       3.0812      2.00000
    202       3.1154      1.99970
    203       3.2175      0.00030
    204       4.2543      0.00000
    205       4.4698      0.00000
    206       4.4932      0.00000
    207       4.6472      0.00000
    208       4.7051      0.00000
```

The mean potential at the atoms differs from the perfect cell's so that +0.076 eV is added to each, and the perfect cell's highest filled level, 3.185 eV, is taken away. The shares are from VASP's projections on the atoms.

| Band | Level (eV) | Filling | Atoms spanned | Largest shares |
|---|---|---|---|---|
| 202 | 0.01 | 1.00 | 18.4 | Pd23 12%, Pd20 12%, I40 5% |
| 203 | 0.11 | 0.00 | 11.5 | Pd20 18%, Pd23 17%, Pd22 7% |

The defect, or an ion beside it, has taken one or more electrons from the host, each of which leaves a hole. The orbital that holds the hole, or part of it, spans 11.5 atoms and lies near the valence band's edge, so the hole has gone to the band. From this start the defect doesn't localise that carrier, so this isn't counted as a charge state of its own. The carrier is taken as free, which leaves out any weaker binding.

##### Charge −1

VASP printed this energy after each step of the relaxation, in eV, and then these last iterations.

```
   1 F= -.10935465E+04 E0= -.10935465E+04  d E =-.230575E-04  mag=     1.0006
   1 F= -.10937777E+04 E0= -.10937776E+04  d E =-.109378E+04  mag=     1.0000
   2 F= -.10939115E+04 E0= -.10939115E+04  d E =-.109391E+04  mag=     1.0000
   3 F= -.10939831E+04 E0= -.10939831E+04  d E =-.109398E+04  mag=     1.0000
   4 F= -.10940157E+04 E0= -.10940157E+04  d E =-.109402E+04  mag=     1.0000
   5 F= -.10940425E+04 E0= -.10940425E+04  d E =-.109404E+04  mag=     1.0000
   6 F= -.10940573E+04 E0= -.10940573E+04  d E =-.109406E+04  mag=     1.0000
   7 F= -.10940666E+04 E0= -.10940666E+04  d E =-.109407E+04  mag=     1.0000
   8 F= -.10940703E+04 E0= -.10940703E+04  d E =-.109407E+04  mag=     1.0000
   9 F= -.10940734E+04 E0= -.10940734E+04  d E =-.109407E+04  mag=     1.0000
  10 F= -.10940744E+04 E0= -.10940744E+04  d E =-.109407E+04  mag=     1.0000
   1 F= -.10940748E+04 E0= -.10940748E+04  d E =-.138208E-07  mag=     1.0000

       N       E                     dE             d eps       ncg     rms          rms(c)
...
DAV:   2    -0.109408326250E+04    0.17746E-01   -0.11954E-01  1120   0.103E+00    0.628E-01
DAV:   3    -0.109408050592E+04    0.27566E-02   -0.85047E-02   960   0.839E-01    0.963E-01
DAV:   4    -0.109407472197E+04    0.57839E-02   -0.52817E-02   920   0.648E-01    0.292E-01
DAV:   5    -0.109407487185E+04   -0.14987E-03   -0.88636E-03   880   0.236E-01    0.193E-01
DAV:   6    -0.109407480662E+04    0.65221E-04   -0.43484E-03  1024   0.180E-01    0.127E-01
DAV:   7    -0.109407482824E+04   -0.21613E-04   -0.33308E-04   616   0.592E-02
   1 F= -.10940748E+04 E0= -.10940748E+04  d E =-.138208E-07  mag=     1.0000

  free  energy   TOTEN  =     -1094.07482824 eV
  energy  without entropy=    -1094.07482822  energy(sigma->0) =    -1094.07482823
```

It has 1 electron more than the nominal charges would give. It started from the perfect crystal's positions, with the bonds round one or two ions bent to hold the extra charge, slightly shaken. In 12 steps F fell by 0.53 eV, E0 ended at −1094.0748 eV, and the largest force ended at 0.021 eV/Å. The cell's moment is 1.00 μB. The relaxation and the second sampling of k took 20 min of wall time on 16 CPU cores.

Its atoms are Li 1 to 9, Ga 10 to 16, Pd 17 to 24 and I 25 to 56. These are the relaxed atoms nearest to the defect, and any others that moved far or hold much spin, with the moments that VASP found in their spheres.

| Atom | From the defect (Å) | Offset x, y, z (Å) | Moved (Å) | Moment (μB) |
|---|---|---|---|---|
| Li9 (the defect's) | 0.00 | 0.00 0.00 0.00 | 0.26 | 0.00 |
| I34 | 2.76 | 1.64 −2.21 −0.04 | 0.29 | 0.00 |
| I43 | 2.76 | 1.64 2.22 0.05 | 0.29 | 0.00 |
| Pd23 | 3.08 | −2.44 0.38 −1.84 | 0.41 | 0.22 |
| Pd20 | 3.08 | −2.44 −0.38 1.85 | 0.41 | 0.22 |
| I40 | 3.15 | −0.17 −0.15 −3.14 | 0.17 | 0.04 |
| I45 | 3.16 | −0.17 0.15 3.15 | 0.17 | 0.04 |
| I54 | 3.30 | −2.58 −2.04 −0.26 | 0.38 | 0.05 |
| I32 | 3.31 | −2.58 2.05 0.27 | 0.38 | 0.05 |
| Li8 | 3.79 | 1.74 1.99 −2.72 | 0.28 | 0.00 |
| Li1 | 3.80 | 1.74 −1.99 2.73 | 0.29 | 0.00 |
| Li3 | 4.07 | −0.41 −4.05 −0.05 | 0.25 | 0.00 |
| Li7 | 4.07 | −0.41 4.05 0.06 | 0.25 | 0.00 |
| I31 | 4.62 | 3.71 −0.31 −2.74 | 0.09 | 0.00 |

These pairs are much closer than any of their kind in the perfect crystal: Li–Pd at 3.08 Å and Pd–Li at 3.08 Å.

VASP's levels round the last filled one were these, in eV.

```
 spin component 1
 k-point     1 :       0.2300   -0.2300   -0.2500
  band No.  band energies     occupation
    198       2.9016      1.00000
    199       2.9392      1.00000
    200       2.9751      1.00000
    201       3.0684      1.00000
    202       3.1610      1.00000
    203       3.1827      1.00000
    204       4.2310      0.00000
    205       4.4626      0.00000
    206       4.5283      0.00000
    207       4.6447      0.00000
    208       4.6885      0.00000
    209       4.7698      0.00000
 spin component 2
 k-point     1 :       0.2300   -0.2300   -0.2500
  band No.  band energies     occupation
    197       2.8134      1.00000
    198       2.9218      1.00000
    199       2.9583      1.00000
    200       3.0042      1.00000
    201       3.2052      1.00000
    202       3.3005      1.00000
    203       3.4481      0.00000
    204       4.2518      0.00000
    205       4.4798      0.00000
    206       4.5507      0.00000
    207       4.6529      0.00000
    208       4.6964      0.00000
```

The mean potential at the atoms differs from the perfect cell's so that +0.045 eV is added to each, and the perfect cell's highest filled level, 3.185 eV, is taken away. The shares are from VASP's projections on the atoms.

| Spin | Band | Level (eV) | Filling | Atoms spanned | Largest shares |
|---|---|---|---|---|---|
| up | 203 | 0.04 | 1.00 | 15 | Pd23 15%, Pd20 14%, I40 6% |
| up | 204 | 1.09 | 0.00 | 24.9 | Pd18 8%, Pd21 8%, Pd24 7% |
| down | 202 | 0.16 | 1.00 | 8.4 | Pd20 21%, Pd23 21%, Pd22 9% |
| down | 203 | 0.31 | 0.00 | 7.3 | Pd23 24%, Pd20 24%, Pd22 6% |

VASP's potentials at the atoms were these, in eV.

```
       1 -28.4956       2 -28.7820       3 -28.4537       4 -28.7587       5 -28.7605
       6 -28.7795       7 -28.4566       8 -28.4930       9 -28.2092      10 -71.9286
      11 -71.9831      12 -72.0001      13 -71.8669      14 -71.9207      15 -71.8632
      16 -72.0021      17 -81.6593      18 -81.7901      19 -81.7419      20 -81.5492
      21 -81.7910      22 -81.6590      23 -81.5326      24 -81.7435      25 -97.1540
      26 -97.2009      27 -97.2034      28 -97.1432      29 -97.3134      30 -97.5164
      31 -97.2777      32 -97.0559      33 -97.3262      34 -96.0366      35 -97.2072
      36 -97.2272      37 -97.4875      38 -97.3412      39 -97.2680      40 -96.9797
      41 -97.2268      42 -97.2094      43 -96.0370      44 -97.3182      45 -96.9867
      46 -97.2633      47 -97.4845      48 -97.3442      49 -97.1422      50 -97.2047
      51 -97.2029      52 -97.1502      53 -97.2772      54 -97.0624      55 -97.5095
      56 -97.3129
```

The point-charge model gives +0.103 eV for the images. Beyond 5.99 Å the 31 far atoms' potentials differ from the model's by +0.100 V, with a scatter of 0.080 V. So E_corr = 0.103 − (−1)(0.100) = +0.203 eV.

E_defect − E_perfect = −1094.0748 − (−1105.9636) = 11.889 eV.

With the second sampling of k the same atoms gave this.

```
   1 F= -.10941371E+04 E0= -.10941371E+04  d E =-.273907E-04  mag=     1.0000
```

There the difference is −1094.1371 − (−1106.0964) = 11.959 eV. The error bar is √(0.071² + 0.080² + 0.000²), which is rounded to 0.11 eV.

Against the pure elements, with E_F = 0, E_f = 11.889 + (0.203) − (−2.320) + (−11.032) + (−1)(2.960) = 0.42 ± 0.11 eV. It becomes 0.42 − (−2.38) + (−1.41) = 1.39 eV when fixed by the rival phases.

##### Charge −2

VASP printed this energy after each step of the relaxation, in eV, and then these last iterations.

```
   1 F= -.10899150E+04 E0= -.10899150E+04  d E =-.617927E-14  mag=    -0.0001
   1 F= -.10903725E+04 E0= -.10903725E+04  d E =-.109037E+04  mag=     0.0000
   2 F= -.10904893E+04 E0= -.10904893E+04  d E =-.109049E+04  mag=     0.0000
   3 F= -.10905380E+04 E0= -.10905380E+04  d E =-.109054E+04  mag=     0.0000
   4 F= -.10905702E+04 E0= -.10905702E+04  d E =-.109057E+04  mag=    -0.0000
   5 F= -.10905859E+04 E0= -.10905859E+04  d E =-.109059E+04  mag=    -0.0000
   6 F= -.10905973E+04 E0= -.10905973E+04  d E =-.109060E+04  mag=    -0.0000
   7 F= -.10906029E+04 E0= -.10906029E+04  d E =-.109060E+04  mag=    -0.0000
   8 F= -.10906066E+04 E0= -.10906066E+04  d E =-.109061E+04  mag=     0.0000
   9 F= -.10906086E+04 E0= -.10906086E+04  d E =-.109061E+04  mag=     0.0000
  10 F= -.10906092E+04 E0= -.10906092E+04  d E =-.109061E+04  mag=    -0.0000
   1 F= -.10906097E+04 E0= -.10906097E+04  d E =-.132869E-13  mag=    -0.0000

       N       E                     dE             d eps       ncg     rms          rms(c)
DAV:   1    -0.109064257562E+04   -0.10906E+04   -0.13425E+00   896   0.243E+00    0.213E+00
DAV:   2    -0.109061928297E+04    0.23293E-01   -0.14723E-01  1136   0.118E+00    0.591E-01
DAV:   3    -0.109061070783E+04    0.85751E-02   -0.30574E-02   912   0.461E-01    0.375E-01
DAV:   4    -0.109060970734E+04    0.10005E-02   -0.15618E-02  1136   0.308E-01    0.170E-01
DAV:   5    -0.109060976405E+04   -0.56713E-04   -0.39215E-03   944   0.203E-01    0.184E-01
DAV:   6    -0.109060970455E+04    0.59505E-04   -0.42806E-04   640   0.735E-02
   1 F= -.10906097E+04 E0= -.10906097E+04  d E =-.132869E-13  mag=    -0.0000

  free  energy   TOTEN  =     -1090.60970455 eV
  energy  without entropy=    -1090.60970455  energy(sigma->0) =    -1090.60970455
```

It has 2 electrons more than the nominal charges would give. It started from the perfect crystal's positions, with the bonds round one or two ions bent to hold the extra charge, slightly shaken. In 12 steps F fell by 0.69 eV, E0 ended at −1090.6097 eV, and the largest force ended at 0.020 eV/Å. The cell's moment is 0.00 μB. The relaxation and the second sampling of k took 23 min of wall time on 16 CPU cores.

Its atoms are Li 1 to 9, Ga 10 to 16, Pd 17 to 24 and I 25 to 56. These are the relaxed atoms nearest to the defect, and any others that moved far or hold much spin, with the moments that VASP found in their spheres.

| Atom | From the defect (Å) | Offset x, y, z (Å) | Moved (Å) | Moment (μB) |
|---|---|---|---|---|
| Li9 (the defect's) | 0.00 | 0.00 0.00 0.00 | 0.20 | 0.00 |
| I43 | 2.78 | 1.68 2.22 0.03 | 0.28 | 0.00 |
| I34 | 2.78 | 1.68 −2.21 −0.04 | 0.28 | 0.00 |
| Pd20 | 2.95 | −2.34 −0.37 1.76 | 0.32 | 0.00 |
| Pd23 | 2.96 | −2.34 0.37 −1.77 | 0.32 | 0.00 |
| I45 | 3.16 | −0.12 0.20 3.15 | 0.12 | 0.00 |
| I40 | 3.18 | −0.12 −0.21 −3.17 | 0.12 | 0.00 |
| I32 | 3.35 | −2.59 2.10 0.27 | 0.31 | 0.00 |
| I54 | 3.35 | −2.59 −2.10 −0.29 | 0.31 | 0.00 |
| Li1 | 3.76 | 1.72 −1.94 2.72 | 0.28 | 0.00 |
| Li8 | 3.77 | 1.72 1.94 −2.73 | 0.28 | 0.00 |
| Li3 | 4.03 | −0.40 −4.01 −0.05 | 0.26 | 0.00 |
| Li7 | 4.03 | −0.41 4.01 0.03 | 0.25 | 0.00 |
| Ga13 | 4.59 | −2.45 −2.31 3.12 | 0.14 | 0.00 |

These pairs are much closer than any of their kind in the perfect crystal: Pd–Li at 2.95 Å and Li–Pd at 2.96 Å.

VASP's levels round the last filled one were these, in eV. The second spin's were the same.

```
 spin component 1
 k-point     1 :       0.2300   -0.2300   -0.2500
  band No.  band energies     occupation
    198       2.9144      1.00000
    199       2.9851      1.00000
    200       3.1353      1.00000
    201       3.3284      1.00000
    202       3.4016      1.00000
    203       3.4798      1.00000
    204       4.2136      0.00000
    205       4.4463      0.00000
    206       4.5514      0.00000
    207       4.6295      0.00000
    208       4.6700      0.00000
    209       4.8853      0.00000
```

The mean potential at the atoms differs from the perfect cell's so that +0.014 eV is added to each, and the perfect cell's highest filled level, 3.185 eV, is taken away. The shares are from VASP's projections on the atoms.

| Band | Level (eV) | Filling | Atoms spanned | Largest shares |
|---|---|---|---|---|
| 201 | 0.16 | 1.00 | 8.8 | Pd23 21%, Pd20 21%, I40 7% |
| 202 | 0.23 | 1.00 | 8.1 | Pd23 22%, Pd20 22%, Pd22 7% |
| 203 | 0.31 | 1.00 | 6.2 | Pd20 27%, Pd23 27%, I54 6% |
| 204 | 1.04 | 0.00 | 20.8 | Pd18 9%, Pd21 9%, Pd24 8% |

VASP's potentials at the atoms were these, in eV.

```
       1 -28.5155       2 -28.8229       3 -28.5011       4 -28.7741       5 -28.7740
       6 -28.8179       7 -28.5106       8 -28.5249       9 -28.1170      10 -72.0030
      11 -71.8841      12 -72.0765      13 -71.7313      14 -71.9994      15 -71.7318
      16 -72.0802      17 -81.4619      18 -81.8542      19 -81.8183      20 -80.9686
      21 -81.8582      22 -81.4622      23 -80.9630      24 -81.8177      25 -97.1616
      26 -97.2001      27 -97.2558      28 -97.1838      29 -97.4015      30 -97.3168
      31 -97.3525      32 -96.9133      33 -97.2616      34 -96.0900      35 -97.2433
      36 -97.2791      37 -97.2658      38 -97.4194      39 -97.3535      40 -96.7453
      41 -97.2745      42 -97.2411      43 -96.0889      44 -97.2555      45 -96.7394
      46 -97.3462      47 -97.2679      48 -97.4227      49 -97.1786      50 -97.2539
      51 -97.1938      52 -97.1545      53 -97.3468      54 -96.9124      55 -97.3022
      56 -97.3900
```

The point-charge model gives +0.412 eV for the images. Beyond 5.99 Å the 31 far atoms' potentials differ from the model's by +0.074 V, with a scatter of 0.057 V. So E_corr = 0.412 − (−2)(0.074) = +0.560 eV.

E_defect − E_perfect = −1090.6097 − (−1105.9636) = 15.354 eV.

With the second sampling of k the same atoms gave this.

```
   1 F= -.10907062E+04 E0= -.10907062E+04  d E =-.106373E-19  mag=     0.0000
```

There the difference is −1090.7062 − (−1106.0964) = 15.390 eV. The error bar is √(0.036² + 0.114² + 0.000²), which is rounded to 0.12 eV.

Against the pure elements, with E_F = 0, E_f = 15.354 + (0.560) − (−2.320) + (−11.032) + (−2)(2.960) = 1.28 ± 0.12 eV. It becomes 1.28 − (−2.38) + (−1.41) = 2.25 eV when fixed by the rival phases.

##### Its transition levels

Its lowest states cross where E_F = (1.28 − (0.42))/1 = 0.86 eV, from −1 to −2.

#### The Li-on-Pd antisite, on site Pd1

##### Charge +1

VASP printed this energy after each step of the relaxation, in eV, and then these last iterations.

```
   1 F= -.10887884E+04 E0= -.10887884E+04  d E =-.267277E-15  mag=     0.0007
   1 F= -.10898948E+04 E0= -.10898948E+04  d E =-.108989E+04  mag=     0.0000
   2 F= -.10904182E+04 E0= -.10904182E+04  d E =-.109042E+04  mag=    -0.0000
   3 F= -.10906520E+04 E0= -.10906520E+04  d E =-.109065E+04  mag=    -0.0000
   4 F= -.10907360E+04 E0= -.10907360E+04  d E =-.109074E+04  mag=    -0.0000
   5 F= -.10907701E+04 E0= -.10907701E+04  d E =-.109077E+04  mag=     0.0000
   6 F= -.10907782E+04 E0= -.10907782E+04  d E =-.109078E+04  mag=     0.0000
   7 F= -.10907808E+04 E0= -.10907808E+04  d E =-.109078E+04  mag=     0.0000
   1 F= -.10907819E+04 E0= -.10907819E+04  d E =-.130502E-13  mag=     0.0000

       N       E                     dE             d eps       ncg     rms          rms(c)
DAV:   1    -0.109084997501E+04   -0.10908E+04   -0.27448E+00   928   0.356E+00    0.316E+00
DAV:   2    -0.109080221735E+04    0.47758E-01   -0.26789E-01  1120   0.167E+00    0.823E-01
DAV:   3    -0.109078307004E+04    0.19147E-01   -0.67487E-02   928   0.636E-01    0.456E-01
DAV:   4    -0.109078178239E+04    0.12877E-02   -0.29770E-02  1136   0.461E-01    0.227E-01
DAV:   5    -0.109078191390E+04   -0.13152E-03   -0.57407E-03  1040   0.258E-01    0.242E-01
DAV:   6    -0.109078185592E+04    0.57984E-04   -0.69678E-04   832   0.985E-02
   1 F= -.10907819E+04 E0= -.10907819E+04  d E =-.130502E-13  mag=     0.0000

  free  energy   TOTEN  =     -1090.78185592 eV
  energy  without entropy=    -1090.78185592  energy(sigma->0) =    -1090.78185592
```

It has 2 holes more than the nominal charges would give. It started from the perfect crystal's positions, with the bonds round one or two ions bent to hold the extra charge, slightly shaken. In 9 steps F fell by 1.99 eV, E0 ended at −1090.7819 eV, and the largest force ended at 0.024 eV/Å. The cell's moment is 0.00 μB. The relaxation and the second sampling of k took 15 min of wall time on 16 CPU cores.

Its atoms are Li 1 to 9, Ga 10 to 17, Pd 18 to 24 and I 25 to 56. These are the relaxed atoms nearest to the defect, and any others that moved far or hold much spin, with the moments that VASP found in their spheres.

| Atom | From the defect (Å) | Offset x, y, z (Å) | Moved (Å) | Moment (μB) |
|---|---|---|---|---|
| Li9 (the defect's) | 0.00 | 0.00 0.00 0.00 | 0.78 | 0.00 |
| I46 | 2.61 | 0.05 −2.18 −1.43 | 0.18 | 0.00 |
| I56 | 2.61 | 2.18 −0.02 1.45 | 0.20 | 0.00 |
| I31 | 2.72 | −2.39 0.05 1.28 | 0.44 | 0.00 |
| I39 | 2.72 | −0.04 2.40 −1.28 | 0.44 | 0.00 |
| Pd20 | 2.91 | −0.01 0.64 2.84 | 0.19 | 0.00 |
| Pd19 | 2.92 | −0.63 −0.01 −2.85 | 0.17 | 0.00 |
| Ga15 | 3.15 | −2.73 0.13 −1.58 | 0.25 | 0.00 |
| Ga12 | 3.17 | −0.15 2.74 1.57 | 0.26 | 0.00 |
| I38 | 4.63 | −0.63 −1.86 4.19 | 0.24 | 0.00 |
| I29 | 4.63 | 1.84 0.61 −4.21 | 0.22 | 0.00 |
| I44 | 4.83 | 4.25 −1.75 −1.49 | 0.03 | 0.00 |
| I52 | 4.84 | 1.76 −4.26 1.49 | 0.03 | 0.00 |
| Li2 | 4.90 | −2.24 −4.07 −1.55 | 0.12 | 0.00 |

These pairs are much closer than any of their kind in the perfect crystal: Pd–Li at 2.91 Å, Pd–Li at 2.92 Å, Ga–Li at 3.15 Å and Ga–Li at 3.17 Å.

VASP's levels round the last filled one were these, in eV. The second spin's were the same.

```
 spin component 1
 k-point     1 :       0.2300   -0.2300   -0.2500
  band No.  band energies     occupation
    198       2.7255      1.00000
    199       2.8067      1.00000
    200       2.9029      1.00000
    201       2.9138      1.00000
    202       3.0066      1.00000
    203       3.1144      1.00000
    204       4.0773      0.00000
    205       4.3103      0.00000
    206       4.4590      0.00000
    207       4.5217      0.00000
    208       4.5963      0.00000
    209       4.7409      0.00000
```

The mean potential at the atoms differs from the perfect cell's so that +0.096 eV is added to each, and the perfect cell's highest filled level, 3.185 eV, is taken away. The shares are from VASP's projections on the atoms.

| Band | Level (eV) | Filling | Atoms spanned | Largest shares |
|---|---|---|---|---|
| 203 | 0.03 | 1.00 | 15.2 | Pd21 13%, Pd23 11%, Pd18 9% |
| 204 | 0.99 | 0.00 | 18.4 | Pd20 12%, Ga12 10%, Pd19 9% |

VASP's potentials at the atoms were these, in eV.

```
       1 -28.6306       2 -28.6505       3 -28.6139       4 -28.6899       5 -28.6875
       6 -28.7045       7 -28.6864       8 -28.7347       9 -28.2601      10 -72.0090
      11 -71.8319      12 -72.1281      13 -71.8065      14 -71.7905      15 -72.0858
      16 -71.8510      17 -72.0331      18 -81.6754      19 -82.0660      20 -82.0627
      21 -81.6022      22 -81.6643      23 -81.6535      24 -81.9961      25 -97.0683
      26 -97.1055      27 -97.1580      28 -97.2338      29 -97.3876      30 -97.1486
      31 -97.4743      32 -97.1798      33 -97.0963      34 -97.0683      35 -97.1381
      36 -97.2481      37 -97.1672      38 -97.3688      39 -97.4680      40 -97.1474
      41 -97.1361      42 -97.1868      43 -97.0930      44 -97.1153      45 -97.1785
      46 -97.3505      47 -97.1826      48 -97.4253      49 -97.1768      50 -97.1365
      51 -97.0761      52 -97.1312      53 -97.4157      54 -97.2034      55 -97.1661
      56 -97.3696
```

The point-charge model gives +0.103 eV for the images. Beyond 5.99 Å the 29 far atoms' potentials differ from the model's by +0.073 V, with a scatter of 0.032 V. So E_corr = 0.103 − (+1)(0.073) = +0.030 eV.

E_defect − E_perfect = −1090.7819 − (−1105.9636) = 15.182 eV.

With the second sampling of k the same atoms gave this.

```
   1 F= -.10908812E+04 E0= -.10908812E+04  d E =-.259855E-24  mag=     0.0000
```

There the difference is −1090.8812 − (−1106.0964) = 15.215 eV. The error bar is √(0.033² + 0.032² + 0.001²), which is rounded to 0.05 eV.

Against the pure elements, with E_F = 0, E_f = 15.182 + (0.030) − (−2.320) + (−22.691) + (+1)(2.960) = −2.20 ± 0.05 eV. It becomes −2.20 − (−2.38) + (−0.18) = 0.00 eV when fixed by the rival phases.

Another start, started with one Ga oxidised by two, ended at nearly the same energy, in 19 min of wall time on 16 CPU cores.

```
1 F= -.10907620E+04 E0= -.10907620E+04  d E =-.316673E-27
```

##### Charge 0

VASP printed this energy after each step of the relaxation, in eV, and then these last iterations.

```
   1 F= -.10860761E+04 E0= -.10860761E+04  d E =-.120600E-07  mag=     1.0001
   1 F= -.10866813E+04 E0= -.10866813E+04  d E =-.108668E+04  mag=     1.0001
   2 F= -.10867596E+04 E0= -.10867596E+04  d E =-.108676E+04  mag=     0.9999
   3 F= -.10867813E+04 E0= -.10867813E+04  d E =-.108678E+04  mag=     1.0000
   4 F= -.10867876E+04 E0= -.10867876E+04  d E =-.108679E+04  mag=     1.0000
   5 F= -.10867919E+04 E0= -.10867919E+04  d E =-.108679E+04  mag=     1.0000
   6 F= -.10867942E+04 E0= -.10867942E+04  d E =-.108679E+04  mag=     1.0000
   7 F= -.10867960E+04 E0= -.10867960E+04  d E =-.108680E+04  mag=     1.0000
   8 F= -.10867972E+04 E0= -.10867972E+04  d E =-.108680E+04  mag=     1.0000
   9 F= -.10867979E+04 E0= -.10867979E+04  d E =-.108680E+04  mag=     1.0000
   1 F= -.10867988E+04 E0= -.10867988E+04  d E =-.103961E-07  mag=     1.0000

       N       E                     dE             d eps       ncg     rms          rms(c)
DAV:   1    -0.108684911804E+04   -0.10868E+04   -0.15342E+00   920   0.280E+00    0.255E+00
DAV:   2    -0.108681224803E+04    0.36870E-01   -0.18915E-01  1080   0.160E+00    0.676E-01
DAV:   3    -0.108679976717E+04    0.12481E-01   -0.50156E-02   896   0.709E-01    0.348E-01
DAV:   4    -0.108679892447E+04    0.84270E-03   -0.18818E-02  1104   0.431E-01    0.198E-01
DAV:   5    -0.108679878211E+04    0.14236E-03   -0.36769E-03  1088   0.226E-01    0.130E-01
DAV:   6    -0.108679882367E+04   -0.41560E-04   -0.82915E-04   936   0.805E-02
   1 F= -.10867988E+04 E0= -.10867988E+04  d E =-.103961E-07  mag=     1.0000

  free  energy   TOTEN  =     -1086.79882367 eV
  energy  without entropy=    -1086.79882366  energy(sigma->0) =    -1086.79882366
```

It has 1 hole more than the nominal charges would give. It started from PET-MAD's structure, with the bonds round one or two ions bent to hold the extra charge, slightly shaken. In 11 steps F fell by 0.72 eV, E0 ended at −1086.7988 eV, and the largest force ended at 0.027 eV/Å. The cell's moment is 1.00 μB. The relaxation and the second sampling of k took 17 min of wall time on 16 CPU cores.

Its atoms are Li 1 to 9, Ga 10 to 17, Pd 18 to 24 and I 25 to 56. These are the relaxed atoms nearest to the defect, and any others that moved far or hold much spin, with the moments that VASP found in their spheres.

| Atom | From the defect (Å) | Offset x, y, z (Å) | Moved (Å) | Moment (μB) |
|---|---|---|---|---|
| Li9 (the defect's) | 0.00 | 0.00 0.00 0.00 | 0.76 | 0.00 |
| I46 | 2.62 | 0.08 −2.18 −1.45 | 0.18 | 0.00 |
| I56 | 2.62 | 2.17 −0.04 1.47 | 0.20 | 0.00 |
| I31 | 2.69 | −2.37 0.02 1.27 | 0.46 | 0.03 |
| I39 | 2.70 | −0.01 2.39 −1.26 | 0.46 | 0.03 |
| Pd20 | 3.08 | 0.12 0.74 2.98 | 0.23 | 0.08 |
| Pd19 | 3.09 | −0.74 −0.16 −2.99 | 0.23 | 0.07 |
| Ga15 | 3.15 | −2.73 0.07 −1.57 | 0.29 | 0.06 |
| Ga12 | 3.16 | −0.09 2.75 1.56 | 0.30 | 0.06 |
| I29 | 4.68 | 1.92 0.62 −4.23 | 0.16 | 0.02 |
| I38 | 4.70 | −0.63 −1.92 4.24 | 0.18 | 0.02 |
| I44 | 4.84 | 4.26 −1.78 −1.48 | 0.05 | 0.00 |
| I52 | 4.86 | 1.78 −4.27 1.48 | 0.04 | 0.00 |
| Li2 | 4.89 | −2.24 −4.06 −1.57 | 0.11 | 0.00 |

These pairs are much closer than any of their kind in the perfect crystal: Pd–Li at 3.08 Å, Pd–Li at 3.09 Å, Ga–Li at 3.15 Å and Ga–Li at 3.16 Å.

VASP's levels round the last filled one were these, in eV.

```
 spin component 1
 k-point     1 :       0.2300   -0.2300   -0.2500
  band No.  band energies     occupation
    199       2.7959      1.00000
    200       2.8564      1.00000
    201       2.9024      1.00000
    202       2.9587      1.00000
    203       3.0601      1.00000
    204       3.8564      1.00000
    205       4.2314      0.00000
    206       4.4235      0.00000
    207       4.5245      0.00000
    208       4.6535      0.00000
    209       4.7028      0.00000
    210       4.7221      0.00000
 spin component 2
 k-point     1 :       0.2300   -0.2300   -0.2500
  band No.  band energies     occupation
    198       2.7254      1.00000
    199       2.8304      1.00000
    200       2.8658      1.00000
    201       2.9266      1.00000
    202       2.9660      1.00000
    203       3.0711      1.00000
    204       4.0055      0.00000
    205       4.3250      0.00000
    206       4.4722      0.00000
    207       4.5772      0.00000
    208       4.6870      0.00000
    209       4.7194      0.00000
```

The mean potential at the atoms differs from the perfect cell's so that +0.065 eV is added to each, and the perfect cell's highest filled level, 3.185 eV, is taken away. The shares are from VASP's projections on the atoms.

| Spin | Band | Level (eV) | Filling | Atoms spanned | Largest shares |
|---|---|---|---|---|---|
| up | 204 | 0.74 | 1.00 | 17.7 | Pd20 10%, Pd19 10%, Pd24 10% |
| up | 205 | 1.11 | 0.00 | 18.7 | Pd20 11%, Pd19 10%, Ga12 9% |
| down | 203 | −0.05 | 1.00 | 17.8 | Pd21 11%, Pd23 10%, Pd18 8% |
| down | 204 | 0.89 | 0.00 | 18.7 | Pd20 10%, Pd24 10%, Pd19 10% |

E_defect − E_perfect = −1086.7988 − (−1105.9636) = 19.165 eV.

With the second sampling of k the same atoms gave this.

```
   1 F= -.10869259E+04 E0= -.10869259E+04  d E =-.302898E-12  mag=     0.9999
```

There the difference is −1086.9259 − (−1106.0964) = 19.171 eV. The error bar is √(0.006² + 0.001²), which is rounded to 0.01 eV.

Against the pure elements, with E_F = 0, E_f = 19.165 − (−2.320) + (−22.691) = −1.21 ± 0.01 eV. It becomes −1.21 − (−2.38) + (−0.18) = 0.99 eV when fixed by the rival phases.

##### Charge −1

VASP printed this energy after each step of the relaxation, in eV, and then these last iterations.

```
   1 F= -.10819216E+04 E0= -.10819216E+04  d E =-.201455E-09
   1 F= -.10823450E+04 E0= -.10823450E+04  d E =-.108234E+04
   2 F= -.10826434E+04 E0= -.10826434E+04  d E =-.108264E+04
   3 F= -.10828417E+04 E0= -.10828417E+04  d E =-.108284E+04
   4 F= -.10829227E+04 E0= -.10829227E+04  d E =-.108292E+04
   5 F= -.10829590E+04 E0= -.10829590E+04  d E =-.108296E+04
   6 F= -.10829752E+04 E0= -.10829752E+04  d E =-.108298E+04
   7 F= -.10829850E+04 E0= -.10829850E+04  d E =-.108299E+04
   8 F= -.10829894E+04 E0= -.10829894E+04  d E =-.108299E+04
   9 F= -.10829916E+04 E0= -.10829916E+04  d E =-.108299E+04
  10 F= -.10829929E+04 E0= -.10829929E+04  d E =-.108299E+04
  11 F= -.10829937E+04 E0= -.10829937E+04  d E =-.108299E+04
   1 F= -.10829941E+04 E0= -.10829941E+04  d E =-.101920E-24

       N       E                     dE             d eps       ncg     rms          rms(c)
DAV:   1    -0.108305665103E+04   -0.10831E+04   -0.39130E+00   432   0.407E+00    0.271E+00
DAV:   2    -0.108300549936E+04    0.51152E-01   -0.38314E-01   576   0.180E+00    0.891E-01
DAV:   3    -0.108299486441E+04    0.10635E-01   -0.58673E-02   472   0.651E-01    0.548E-01
DAV:   4    -0.108299389584E+04    0.96857E-03   -0.28109E-02   592   0.435E-01    0.240E-01
DAV:   5    -0.108299415823E+04   -0.26239E-03   -0.65630E-03   480   0.298E-01    0.236E-01
DAV:   6    -0.108299411259E+04    0.45637E-04   -0.81365E-04   384   0.112E-01
   1 F= -.10829941E+04 E0= -.10829941E+04  d E =-.101920E-24

  free  energy   TOTEN  =     -1082.99411259 eV
  energy  without entropy=    -1082.99411259  energy(sigma->0) =    -1082.99411259
```

At this charge every ion could keep its nominal one. It started from the perfect crystal's positions, slightly shaken. In 13 steps F fell by 1.07 eV, E0 ended at −1082.9941 eV, and the largest force ended at 0.028 eV/Å. Its electrons are even in number, and this run had no unpaired spins. The relaxation and the second sampling of k took 14 min of wall time on 16 CPU cores.

Its atoms are Li 1 to 9, Ga 10 to 17, Pd 18 to 24 and I 25 to 56. These are the relaxed atoms nearest to the defect, and any others that moved far.

| Atom | From the defect (Å) | Offset x, y, z (Å) | Moved (Å) |
|---|---|---|---|
| Li9 (the defect's) | 0.00 | 0.00 0.00 0.00 | 0.69 |
| I56 | 2.63 | 2.20 −0.13 1.44 | 0.23 |
| I46 | 2.66 | 0.07 −2.18 −1.53 | 0.14 |
| I31 | 2.69 | −2.45 −0.12 1.08 | 0.52 |
| I39 | 2.71 | −0.03 2.32 −1.40 | 0.42 |
| Ga12 | 3.04 | −0.10 2.65 1.49 | 0.25 |
| Ga15 | 3.21 | −2.75 −0.02 −1.66 | 0.35 |
| Pd19 | 3.29 | −0.83 −0.29 −3.17 | 0.39 |
| Pd20 | 3.30 | 0.48 0.92 3.13 | 0.66 |
| I38 | 4.74 | −0.63 −2.06 4.22 | 0.11 |
| I29 | 4.81 | 2.01 0.54 −4.33 | 0.11 |
| Li4 | 4.82 | 4.01 2.21 1.51 | 0.13 |
| I52 | 4.89 | 1.80 −4.32 1.40 | 0.05 |
| I44 | 4.91 | 4.27 −1.85 −1.55 | 0.06 |
| I36 | 5.00 | 1.98 4.35 1.47 | 0.30 |
| I28 | 5.17 | −4.43 −2.04 −1.72 | 0.36 |
| Ga10 | 5.20 | 2.28 0.24 4.67 | 0.35 |

These pairs are much closer than any of their kind in the perfect crystal: Ga–Li at 3.04 Å, Ga–Li at 3.21 Å, Pd–Li at 3.29 Å and Pd–Li at 3.30 Å.

VASP's levels round the last filled one were these, in eV.

```
 k-point     1 :       0.2300   -0.2300   -0.2500
  band No.  band energies     occupation
    199       2.8151      2.00000
    200       2.8666      2.00000
    201       2.9062      2.00000
    202       2.9518      2.00000
    203       3.0257      2.00000
    204       3.6444      2.00000
    205       4.2603      0.00000
    206       4.4002      0.00000
    207       4.5542      0.00000
    208       4.6405      0.00000
    209       4.6844      0.00000
    210       4.8373      0.00000
```

The mean potential at the atoms differs from the perfect cell's so that +0.037 eV is added to each, and the perfect cell's highest filled level, 3.185 eV, is taken away. The shares are from VASP's projections on the atoms.

| Band | Level (eV) | Filling | Atoms spanned | Largest shares |
|---|---|---|---|---|
| 204 | 0.50 | 1.00 | 15.9 | Pd24 13%, Pd20 11%, Ga12 10% |
| 205 | 1.11 | 0.00 | 19.4 | Pd24 11%, Pd19 11%, Ga15 8% |

VASP's potentials at the atoms were these, in eV.

```
       1 -28.6199       2 -28.7876       3 -28.6476       4 -28.7627       5 -28.7939
       6 -28.7400       7 -28.8207       8 -28.7596       9 -28.1690      10 -71.5875
      11 -71.9737      12 -71.3980      13 -71.9386      14 -71.9304      15 -71.8182
      16 -71.9791      17 -71.7409      18 -81.7651      19 -81.6438      20 -81.3589
      21 -81.7430      22 -81.7546      23 -81.7568      24 -81.5529      25 -97.1448
      26 -97.2172      27 -97.0642      28 -97.0934      29 -97.2894      30 -97.2201
      31 -97.0988      32 -97.3153      33 -97.2129      34 -97.1718      35 -97.1447
      36 -96.8901      37 -97.2985      38 -97.1015      39 -97.0535      40 -97.2470
      41 -97.1003      42 -96.9741      43 -97.2134      44 -97.2264      45 -97.3359
      46 -97.2475      47 -97.2933      48 -96.9396      49 -97.0875      50 -97.1193
      51 -97.1746      52 -97.2385      53 -97.0220      54 -97.3549      55 -97.2916
      56 -97.1579
```

The point-charge model gives +0.103 eV for the images. Beyond 5.99 Å the 28 far atoms' potentials differ from the model's by +0.040 V, with a scatter of 0.052 V. So E_corr = 0.103 − (−1)(0.040) = +0.143 eV.

E_defect − E_perfect = −1082.9941 − (−1105.9636) = 22.970 eV.

With the second sampling of k the same atoms gave this.

```
   1 F= -.10831296E+04 E0= -.10831296E+04  d E =-.979265E-21
```

There the difference is −1083.1296 − (−1106.0964) = 22.967 eV. The error bar is √(0.003² + 0.052² + 0.001²), which is rounded to 0.05 eV.

Against the pure elements, with E_F = 0, E_f = 22.970 + (0.143) − (−2.320) + (−22.691) + (−1)(2.960) = −0.22 ± 0.05 eV. It becomes −0.22 − (−2.38) + (−0.18) = 1.98 eV when fixed by the rival phases.

##### Its transition levels

Its lowest states cross where E_F = (−0.22 − (−2.20))/2 = 0.99 eV, from +1 to −1.

#### The Ga vacancy, on site Ga1

##### Charge +1, started with one Ga oxidised by two

VASP printed this energy after each step of the relaxation, in eV, and then these last iterations.

```
   1 F= -.10825577E+04 E0= -.10825561E+04  d E =-.327485E-02
   1 F= -.10904832E+04 E0= -.10904815E+04  d E =-.109048E+04
   2 F= -.10928194E+04 E0= -.10928189E+04  d E =-.109282E+04
   3 F= -.10940732E+04 E0= -.10940731E+04  d E =-.109407E+04
   4 F= -.10945921E+04 E0= -.10945918E+04  d E =-.109459E+04
   5 F= -.10946898E+04 E0= -.10946890E+04  d E =-.109469E+04
   6 F= -.10947298E+04 E0= -.10947280E+04  d E =-.109473E+04
   7 F= -.10947565E+04 E0= -.10947531E+04  d E =-.109476E+04
   8 F= -.10947709E+04 E0= -.10947661E+04  d E =-.109477E+04
   9 F= -.10947846E+04 E0= -.10947801E+04  d E =-.109478E+04
  10 F= -.10947965E+04 E0= -.10947962E+04  d E =-.109480E+04
  11 F= -.10948143E+04 E0= -.10948137E+04  d E =-.109481E+04
  12 F= -.10948267E+04 E0= -.10948265E+04  d E =-.109483E+04
  13 F= -.10948350E+04 E0= -.10948350E+04  d E =-.109484E+04
  14 F= -.10948399E+04 E0= -.10948399E+04  d E =-.109484E+04
  15 F= -.10948441E+04 E0= -.10948441E+04  d E =-.109484E+04
  16 F= -.10948461E+04 E0= -.10948461E+04  d E =-.109485E+04
  17 F= -.10948474E+04 E0= -.10948474E+04  d E =-.109485E+04
  18 F= -.10948488E+04 E0= -.10948488E+04  d E =-.109485E+04
   1 F= -.10948498E+04 E0= -.10948498E+04  d E =-.364595E-04

       N       E                     dE             d eps       ncg     rms          rms(c)
...
DAV:   4    -0.109486358618E+04    0.64786E-02   -0.32396E-01   496   0.208E+00    0.131E+00
DAV:   5    -0.109485213219E+04    0.11454E-01   -0.12465E-01   448   0.125E+00    0.754E-01
DAV:   6    -0.109485059110E+04    0.15411E-02   -0.41123E-02   512   0.654E-01    0.452E-01
DAV:   7    -0.109484985462E+04    0.73648E-03   -0.93195E-03   440   0.387E-01    0.195E-01
DAV:   8    -0.109484979395E+04    0.60670E-04   -0.30745E-03   504   0.150E-01    0.163E-01
DAV:   9    -0.109484982231E+04   -0.28360E-04   -0.53232E-04   400   0.720E-02
   1 F= -.10948498E+04 E0= -.10948498E+04  d E =-.364595E-04

  free  energy   TOTEN  =     -1094.84982231 eV
  energy  without entropy=    -1094.84978585  energy(sigma->0) =    -1094.84980408
```

It started from the atoms of charge −1, with that cation's neighbours drawn in. In 20 steps F fell by 12.29 eV, E0 ended at −1094.8498 eV, and the largest force ended at 0.040 eV/Å. Its electrons are even in number, and this run had no unpaired spins. The relaxation and the second sampling of k took 24 min of wall time on 16 CPU cores.

Its atoms are Li 1 to 8, Ga 9 to 15, Pd 16 to 23 and I 24 to 55. These are the relaxed atoms nearest to the defect, and any others that moved far.

| Atom | From the defect (Å) | Offset x, y, z (Å) | Moved (Å) |
|---|---|---|---|
| I31 | 2.82 | −2.06 1.90 0.30 | 0.68 |
| I42 | 2.85 | 1.83 2.17 0.20 | 0.31 |
| I33 | 2.89 | 1.83 −2.22 −0.18 | 0.32 |
| Pd22 | 2.89 | −2.18 0.40 −1.86 | 0.44 |
| Pd19 | 2.91 | −2.16 −0.48 1.89 | 0.43 |
| I53 | 2.98 | −2.18 −2.01 −0.26 | 0.55 |
| I39 | 3.23 | −0.03 −0.25 −3.22 | 0.12 |
| I44 | 3.30 | −0.02 0.16 3.29 | 0.16 |
| Li8 | 3.76 | 1.97 1.95 −2.54 | 0.44 |
| Li1 | 3.81 | 1.96 −2.03 2.55 | 0.48 |
| Li3 | 4.17 | −0.09 −4.17 −0.04 | 0.28 |
| Li7 | 4.17 | −0.06 4.17 0.08 | 0.30 |
| Ga14 | 4.63 | −2.23 2.38 −3.29 | 0.35 |
| Ga12 | 4.69 | −2.23 −2.45 3.32 | 0.34 |

VASP's levels round the last filled one were these, in eV.

```
 k-point     1 :       0.2300   -0.2300   -0.2500
  band No.  band energies     occupation
    196       2.7194      2.00000
    197       2.7722      2.00000
    198       2.8520      2.00000
    199       2.8706      2.00000
    200       2.9401      2.00000
    201       2.9929      1.99966
    202       3.0943      0.00034
    203       3.1176      0.00000
    204       4.2035      0.00000
    205       4.4065      0.00000
    206       4.4412      0.00000
    207       4.5637      0.00000
```

The mean potential at the atoms differs from the perfect cell's so that +0.180 eV is added to each, and the perfect cell's highest filled level, 3.185 eV, is taken away. The shares are from VASP's projections on the atoms.

| Band | Level (eV) | Filling | Atoms spanned | Largest shares |
|---|---|---|---|---|
| 201 | −0.01 | 1.00 | 15.2 | Pd19 13%, Pd22 12%, I44 8% |
| 202 | 0.09 | 0.00 | 16.2 | Pd19 13%, Pd22 12%, I44 6% |
| 203 | 0.11 | 0.00 | 14.9 | Pd22 14%, Pd19 12%, I31 8% |

The orbital that holds the hole, or part of it, spans 16.2 atoms and lies near the valence band's edge, so the hole has gone to the band. From this start the defect doesn't localise that carrier, so this isn't counted as a charge state of its own. The carrier is taken as free, which leaves out any weaker binding.

##### Charge 0

VASP printed this energy after each step of the relaxation, in eV, and then these last iterations.

```
   1 F= -.10913691E+04 E0= -.10913686E+04  d E =-.105781E-02  mag=     2.9999
   1 F= -.10917958E+04 E0= -.10917958E+04  d E =-.109180E+04  mag=     3.0000
   2 F= -.10918513E+04 E0= -.10918513E+04  d E =-.109185E+04  mag=     3.0000
   3 F= -.10918789E+04 E0= -.10918789E+04  d E =-.109188E+04  mag=     3.0000
   4 F= -.10918848E+04 E0= -.10918848E+04  d E =-.109188E+04  mag=     3.0000
   5 F= -.10918931E+04 E0= -.10918931E+04  d E =-.109189E+04  mag=     3.0000
   6 F= -.10919018E+04 E0= -.10919018E+04  d E =-.109190E+04  mag=     3.0000
   7 F= -.10919026E+04 E0= -.10919026E+04  d E =-.109190E+04  mag=     3.0000
   8 F= -.10919085E+04 E0= -.10919085E+04  d E =-.109191E+04  mag=     3.0000
   9 F= -.10919099E+04 E0= -.10919099E+04  d E =-.109191E+04  mag=     3.0000
  10 F= -.10919123E+04 E0= -.10919123E+04  d E =-.109191E+04  mag=     3.0000
  11 F= -.10919131E+04 E0= -.10919131E+04  d E =-.109191E+04  mag=     3.0000
  12 F= -.10919103E+04 E0= -.10919103E+04  d E =-.109191E+04  mag=     3.0000
  13 F= -.10919132E+04 E0= -.10919132E+04  d E =-.109191E+04  mag=     3.0000
  14 F= -.10919119E+04 E0= -.10919119E+04  d E =-.109191E+04  mag=     3.0000
  15 F= -.10919152E+04 E0= -.10919152E+04  d E =-.109192E+04  mag=     3.0000
  16 F= -.10918994E+04 E0= -.10918994E+04  d E =-.109190E+04  mag=     3.0000
   1 F= -.10919000E+04 E0= -.10919000E+04  d E =-.119942E-09  mag=     3.0000
   1 F= -.10919156E+04 E0= -.10919156E+04  d E =-.240985E-10  mag=     3.0000

       N       E                     dE             d eps       ncg     rms          rms(c)
DAV:   1    -0.109191556705E+04   -0.10919E+04   -0.26008E-04   480   0.421E-02    0.371E-02
DAV:   2    -0.109191556763E+04   -0.58451E-06   -0.43894E-05   480   0.235E-02    0.351E-02
DAV:   3    -0.109191556753E+04    0.10490E-06   -0.16546E-05   480   0.144E-02
   1 F= -.10919156E+04 E0= -.10919156E+04  d E =-.240985E-10  mag=     3.0000

  free  energy   TOTEN  =     -1091.91556753 eV
  energy  without entropy=    -1091.91556753  energy(sigma->0) =    -1091.91556753
```

It started from PET-MAD's structure, with the bonds round one or two ions bent to hold the extra charge, slightly shaken. In 19 steps F fell by 0.55 eV, E0 ended at −1091.9156 eV, and the largest force ended at 0.050 eV/Å. The cell's moment is 3.00 μB. The relaxation and the second sampling of k took 43 min of wall time on 16 CPU cores.

Its atoms are Li 1 to 8, Ga 9 to 15, Pd 16 to 23 and I 24 to 55. These are the relaxed atoms nearest to the defect, and any others that moved far or hold much spin, with the moments that VASP found in their spheres.

| Atom | From the defect (Å) | Offset x, y, z (Å) | Moved (Å) | Moment (μB) |
|---|---|---|---|---|
| Pd19 | 2.89 | −2.20 −0.41 1.83 | 0.42 | 0.42 |
| Pd22 | 2.90 | −2.20 0.41 −1.84 | 0.42 | 0.42 |
| I42 | 2.91 | 1.87 2.22 0.18 | 0.33 | 0.08 |
| I33 | 2.91 | 1.87 −2.23 −0.17 | 0.34 | 0.07 |
| I31 | 3.03 | −2.24 2.02 0.27 | 0.46 | 0.14 |
| I53 | 3.03 | −2.25 −2.02 −0.28 | 0.46 | 0.14 |
| I44 | 3.17 | −0.01 0.19 3.16 | 0.12 | 0.19 |
| I39 | 3.18 | −0.01 −0.20 −3.17 | 0.12 | 0.19 |
| Li1 | 3.79 | 2.01 −1.98 2.53 | 0.47 | 0.00 |
| Li8 | 3.79 | 2.01 1.98 −2.54 | 0.47 | 0.00 |
| Li7 | 4.12 | −0.09 4.12 0.08 | 0.28 | 0.00 |
| Li3 | 4.12 | −0.09 −4.12 −0.08 | 0.28 | 0.00 |
| Ga12 | 4.61 | −2.23 −2.39 3.26 | 0.29 | −0.01 |
| Ga14 | 4.62 | −2.23 2.39 −3.26 | 0.29 | −0.01 |
| Pd21 | 5.27 | −2.56 −0.20 4.60 | 0.13 | 0.14 |
| Pd16 | 5.27 | −2.56 0.20 −4.60 | 0.13 | 0.14 |
| I36 | 5.45 | −4.60 0.35 2.90 | 0.09 | 0.11 |
| I46 | 5.45 | −4.60 −0.34 −2.89 | 0.09 | 0.11 |

VASP's levels round the last filled one were these, in eV.

```
 spin component 1
 k-point     1 :       0.2300   -0.2300   -0.2500
  band No.  band energies     occupation
    198       2.7776      1.00000
    199       2.8218      1.00000
    200       2.8507      1.00000
    201       2.8913      1.00000
    202       2.9832      1.00000
    203       3.0108      1.00000
    204       4.1761      0.00000
    205       4.3617      0.00000
    206       4.3922      0.00000
    207       4.5453      0.00000
    208       4.6050      0.00000
    209       4.6883      0.00000
 spin component 2
 k-point     1 :       0.2300   -0.2300   -0.2500
  band No.  band energies     occupation
    195       2.7025      1.00000
    196       2.7754      1.00000
    197       2.8351      1.00000
    198       2.9227      1.00000
    199       2.9504      1.00000
    200       3.0110      1.00000
    201       3.1913      0.00000
    202       3.2352      0.00000
    203       3.3356      0.00000
    204       4.2303      0.00000
    205       4.4165      0.00000
    206       4.4630      0.00000
```

The mean potential at the atoms differs from the perfect cell's so that +0.154 eV is added to each, and the perfect cell's highest filled level, 3.185 eV, is taken away. The shares are from VASP's projections on the atoms.

| Spin | Band | Level (eV) | Filling | Atoms spanned | Largest shares |
|---|---|---|---|---|---|
| up | 203 | −0.02 | 1.00 | 22.9 | Pd22 8%, Pd19 8%, I42 5% |
| up | 204 | 1.14 | 0.00 | 28 | Pd17 7%, Pd20 7%, Pd23 6% |
| down | 200 | −0.02 | 1.00 | 15.2 | I33 15%, I42 15%, Pd17 5% |
| down | 201 | 0.16 | 0.00 | 16.5 | Pd19 12%, Pd22 12%, I31 7% |
| down | 202 | 0.20 | 0.00 | 10.2 | Pd19 18%, Pd22 16%, I44 10% |
| down | 203 | 0.30 | 0.00 | 9.1 | Pd22 21%, Pd19 19%, I39 8% |

The orbital that holds the hole, or part of it, spans 16.5 atoms and lies near the valence band's edge, so the hole has gone to the band. From this start the defect doesn't localise that carrier, so this isn't counted as a charge state of its own. The carrier is taken as free, which leaves out any weaker binding.

##### Charge −1

VASP printed this energy after each step of the relaxation, in eV, and then these last iterations.

```
   1 F= -.10879189E+04 E0= -.10879160E+04  d E =-.577449E-02
   1 F= -.10882191E+04 E0= -.10882190E+04  d E =-.108822E+04
   2 F= -.10884046E+04 E0= -.10884041E+04  d E =-.108840E+04
   3 F= -.10884745E+04 E0= -.10884736E+04  d E =-.108847E+04
   4 F= -.10885301E+04 E0= -.10885289E+04  d E =-.108853E+04
   5 F= -.10885609E+04 E0= -.10885604E+04  d E =-.108856E+04
   6 F= -.10885816E+04 E0= -.10885814E+04  d E =-.108858E+04
   7 F= -.10885982E+04 E0= -.10885981E+04  d E =-.108860E+04
   8 F= -.10886084E+04 E0= -.10886083E+04  d E =-.108861E+04
   9 F= -.10886122E+04 E0= -.10886120E+04  d E =-.108861E+04
  10 F= -.10886136E+04 E0= -.10886134E+04  d E =-.108861E+04
   1 F= -.10886144E+04 E0= -.10886143E+04  d E =-.226386E-03

       N       E                     dE             d eps       ncg     rms          rms(c)
...
DAV:   3    -0.108871340946E+04    0.58791E-01   -0.24710E+00   472   0.333E+00    0.351E+00
DAV:   4    -0.108860985541E+04    0.10355E+00   -0.62367E-01   448   0.188E+00    0.917E-01
DAV:   5    -0.108861496421E+04   -0.51088E-02   -0.72096E-02   456   0.831E-01    0.508E-01
DAV:   6    -0.108861436484E+04    0.59937E-03   -0.24108E-02   568   0.454E-01    0.250E-01
DAV:   7    -0.108861444708E+04   -0.82242E-04   -0.53255E-03   472   0.190E-01    0.180E-01
DAV:   8    -0.108861444052E+04    0.65554E-05   -0.91302E-04   432   0.117E-01
   1 F= -.10886144E+04 E0= -.10886143E+04  d E =-.226386E-03

  free  energy   TOTEN  =     -1088.61444052 eV
  energy  without entropy=    -1088.61421414  energy(sigma->0) =    -1088.61432733
```

At this charge every ion could keep its nominal one. It started from the perfect crystal's positions, slightly shaken. In 12 steps F fell by 0.70 eV, E0 ended at −1088.6143 eV, and the largest force ended at 0.024 eV/Å. Its electrons are even in number, and this run had no unpaired spins. The relaxation and the second sampling of k took 17 min of wall time on 16 CPU cores.

Its atoms are Li 1 to 8, Ga 9 to 15, Pd 16 to 23 and I 24 to 55. These are the relaxed atoms nearest to the defect, and any others that moved far.

| Atom | From the defect (Å) | Offset x, y, z (Å) | Moved (Å) |
|---|---|---|---|
| Pd19 | 2.87 | −2.18 −0.36 1.84 | 0.40 |
| Pd22 | 2.88 | −2.18 0.36 −1.84 | 0.40 |
| I42 | 2.92 | 1.88 2.22 0.18 | 0.35 |
| I33 | 2.92 | 1.88 −2.23 −0.18 | 0.35 |
| I53 | 3.14 | −2.38 −2.02 −0.26 | 0.36 |
| I31 | 3.14 | −2.38 2.03 0.26 | 0.36 |
| I44 | 3.21 | 0.03 0.20 3.20 | 0.12 |
| I39 | 3.21 | 0.03 −0.20 −3.20 | 0.12 |
| Li1 | 3.71 | 1.95 −1.93 2.50 | 0.50 |
| Li8 | 3.71 | 1.95 1.93 −2.50 | 0.50 |
| Li7 | 3.97 | −0.17 3.97 0.10 | 0.33 |
| Li3 | 3.97 | −0.17 −3.97 −0.10 | 0.33 |
| Ga12 | 4.57 | −2.22 −2.33 3.25 | 0.26 |
| Ga14 | 4.58 | −2.22 2.33 −3.25 | 0.26 |

VASP's levels round the last filled one were these, in eV.

```
 k-point     1 :       0.2300   -0.2300   -0.2500
  band No.  band energies     occupation
    197       2.8164      2.00000
    198       2.9052      2.00000
    199       2.9132      2.00000
    200       2.9735      2.00000
    201       3.1249      1.99999
    202       3.1458      1.99759
    203       3.2317      0.00241
    204       4.1878      0.00000
    205       4.3972      0.00000
    206       4.4316      0.00000
    207       4.5719      0.00000
    208       4.6444      0.00000
```

The mean potential at the atoms differs from the perfect cell's so that +0.125 eV is added to each, and the perfect cell's highest filled level, 3.185 eV, is taken away. The shares are from VASP's projections on the atoms.

| Band | Level (eV) | Filling | Atoms spanned | Largest shares |
|---|---|---|---|---|
| 202 | 0.09 | 1.00 | 13.4 | Pd22 15%, Pd19 15%, I44 7% |
| 203 | 0.17 | 0.00 | 10.4 | Pd22 18%, Pd19 18%, I44 6% |

VASP's potentials at the atoms were these, in eV.

```
       1 -28.4964       2 -28.8394       3 -28.3764       4 -28.8749       5 -28.8751
       6 -28.8412       7 -28.3744       8 -28.4967       9 -71.9770      10 -72.1030
      11 -72.0577      12 -71.9835      13 -71.9813      14 -71.9854      15 -72.0584
      16 -81.8426      17 -81.8588      18 -81.8051      19 -81.7984      20 -81.8599
      21 -81.8434      22 -81.7980      23 -81.8054      24 -97.2305      25 -97.2759
      26 -97.2475      27 -97.1892      28 -97.4064      29 -97.6756      30 -97.3846
      31 -97.1377      32 -97.4520      33 -95.7531      34 -97.2725      35 -97.2994
      36 -97.7542      37 -97.4250      38 -97.3248      39 -97.1509      40 -97.2993
      41 -97.2767      42 -95.7532      43 -97.4529      44 -97.1489      45 -97.3258
      46 -97.7563      47 -97.4242      48 -97.1895      49 -97.2500      50 -97.2710
      51 -97.2352      52 -97.3830      53 -97.1371      54 -97.6750      55 -97.4062
```

The point-charge model gives +0.103 eV for the images. Beyond 5.99 Å the 31 far atoms' potentials differ from the model's by +0.179 V, with a scatter of 0.109 V. So E_corr = 0.103 − (−1)(0.179) = +0.282 eV.

E_defect − E_perfect = −1088.6143 − (−1105.9636) = 17.349 eV.

With the second sampling of k the same atoms gave this.

```
   1 F= -.10886502E+04 E0= -.10886486E+04  d E =-.327219E-02
```

There the difference is −1088.6486 − (−1106.0964) = 17.448 eV. The error bar is √(0.099² + 0.109² + 0.001²), which is rounded to 0.15 eV.

Against the pure elements, with E_F = 0, E_f = 17.349 + (0.282) + (−11.032) + (−1)(2.960) = 3.64 ± 0.15 eV. It becomes 3.64 + (−1.41) = 2.23 eV when fixed by the rival phases.

##### Its transition levels

Only charge −1 counts as a state of its own, so no level is found.

#### The Ga interstitial, from void 8

##### Charge +1

VASP printed this energy after each step of the relaxation, in eV, and then these last iterations.

```
   1 F= -.11204869E+04 E0= -.11204869E+04  d E =-.162241E-14
   1 F= -.11206645E+04 E0= -.11206645E+04  d E =-.112066E+04
   2 F= -.11207105E+04 E0= -.11207105E+04  d E =-.112071E+04
   3 F= -.11207247E+04 E0= -.11207247E+04  d E =-.112072E+04
   4 F= -.11207317E+04 E0= -.11207317E+04  d E =-.112073E+04
   5 F= -.11207348E+04 E0= -.11207348E+04  d E =-.112073E+04
   6 F= -.11207365E+04 E0= -.11207365E+04  d E =-.112074E+04
   7 F= -.11207372E+04 E0= -.11207372E+04  d E =-.112074E+04
   1 F= -.11207376E+04 E0= -.11207376E+04  d E =-.526605E-18

       N       E                     dE             d eps       ncg     rms          rms(c)
DAV:   1    -0.112076849171E+04   -0.11208E+04   -0.17553E+00   488   0.296E+00    0.208E+00
DAV:   2    -0.112074720356E+04    0.21288E-01   -0.18938E-01   580   0.159E+00    0.710E-01
DAV:   3    -0.112073851757E+04    0.86860E-02   -0.34435E-02   480   0.654E-01    0.460E-01
DAV:   4    -0.112073748946E+04    0.10281E-02   -0.20513E-02   656   0.460E-01    0.223E-01
DAV:   5    -0.112073757997E+04   -0.90518E-04   -0.55457E-03   552   0.276E-01    0.182E-01
DAV:   6    -0.112073755978E+04    0.20198E-04   -0.90436E-04   472   0.112E-01
   1 F= -.11207376E+04 E0= -.11207376E+04  d E =-.526605E-18

  free  energy   TOTEN  =     -1120.73755978 eV
  energy  without entropy=    -1120.73755978  energy(sigma->0) =    -1120.73755978
```

At this charge every ion could keep its nominal one. It started from PET-MAD's structure, slightly shaken. In 9 steps F fell by 0.25 eV, E0 ended at −1120.7376 eV, and the largest force ended at 0.017 eV/Å. Its electrons are even in number, and this run had no unpaired spins. The relaxation and the second sampling of k took 9 min of wall time on 16 CPU cores.

Its atoms are Li 1 to 8, Ga 9 to 17, Pd 18 to 25 and I 26 to 57. These are the relaxed atoms nearest to the defect, and any others that moved far.

| Atom | From the defect (Å) | Offset x, y, z (Å) | Moved (Å) |
|---|---|---|---|
| Ga17 (the defect's) | 0.00 | 0.00 0.00 0.00 |  |
| Ga11 | 2.35 | 1.88 0.01 1.41 | 1.14 |
| Pd22 | 2.47 | 0.34 −2.12 −1.21 | 0.58 |
| I43 | 2.56 | −1.59 1.94 0.54 | 0.62 |
| I40 | 2.80 | 1.08 0.12 −2.58 | 0.27 |
| I32 | 2.84 | −1.18 −2.39 0.99 | 0.26 |
| Li6 | 3.47 | −1.17 2.16 −2.45 | 0.34 |
| Li8 | 3.58 | −3.50 −0.28 0.71 | 0.25 |
| Pd20 | 3.72 | 1.55 −2.12 2.63 | 0.51 |
| Ga14 | 3.90 | −1.55 −2.31 −2.73 | 0.53 |
| I57 | 3.91 | 3.09 −2.36 0.44 | 0.31 |
| I50 | 3.93 | −3.13 −0.25 −2.36 | 0.20 |
| I49 | 4.08 | 0.82 0.12 3.99 | 0.23 |
| I37 | 4.08 | 3.47 1.95 0.90 | 0.58 |
| Li3 | 5.41 | 3.09 2.15 3.88 | 0.31 |
| Ga9 | 5.85 | 3.46 −2.30 4.13 | 0.45 |

These pairs are much closer than any of their kind in the perfect crystal: Ga–Ga at 2.35 Å.

VASP's levels round the last filled one were these, in eV.

```
 k-point     1 :       0.2300   -0.2300   -0.2500
  band No.  band energies     occupation
    209       3.0238      2.00000
    210       3.0687      2.00000
    211       3.1230      2.00000
    212       3.1859      2.00000
    213       3.2023      2.00000
    214       3.2930      2.00000
    215       4.4154      0.00000
    216       4.6942      0.00000
    217       4.8089      0.00000
    218       4.8563      0.00000
    219       4.9232      0.00000
    220       4.9796      0.00000
```

The mean potential at the atoms differs from the perfect cell's so that −0.118 eV is added to each, and the perfect cell's highest filled level, 3.185 eV, is taken away. The shares are from VASP's projections on the atoms.

| Band | Level (eV) | Filling | Atoms spanned | Largest shares |
|---|---|---|---|---|
| 214 | −0.01 | 1.00 | 16.1 | Pd21 13%, Pd24 12%, Pd23 7% |
| 215 | 1.11 | 0.00 | 25 | Pd19 8%, Pd25 8%, Ga16 7% |

VASP's potentials at the atoms were these, in eV.

```
       1 -28.4555       2 -28.3571       3 -28.4862       4 -28.4298       5 -28.4423
       6 -28.4835       7 -28.3767       8 -28.4139       9 -71.6940      10 -71.6624
      11 -71.4115      12 -71.6985      13 -71.6651      14 -71.6918      15 -71.6400
      16 -71.7022      17 -71.4189      18 -81.4910      19 -81.4900      20 -81.4643
      21 -81.5018      22 -81.4520      23 -81.5090      24 -81.4731      25 -81.4795
      26 -96.9891      27 -96.9042      28 -96.9567      29 -97.0091      30 -97.3565
      31 -96.9754      32 -97.1843      33 -97.0351      34 -96.9351      35 -96.9512
      36 -96.9368      37 -97.0705      38 -97.0326      39 -97.1644      40 -97.3401
      41 -96.9995      42 -96.9542      43 -97.0642      44 -96.9456      45 -96.9403
      46 -97.0305      47 -97.1385      48 -97.0258      49 -97.3555      50 -96.9300
      51 -97.0296      52 -96.9793      53 -96.9191      54 -97.3751      55 -96.9923
      56 -97.0008      57 -97.2043
```

The point-charge model gives +0.103 eV for the images. Beyond 5.99 Å the 28 far atoms' potentials differ from the model's by −0.079 V, with a scatter of 0.076 V. So E_corr = 0.103 − (+1)(−0.079) = +0.182 eV.

E_defect − E_perfect = −1120.7376 − (−1105.9636) = −14.774 eV.

With the second sampling of k the same atoms gave this.

```
   1 F= -.11208063E+04 E0= -.11208063E+04  d E =-.616990E-13
```

There the difference is −1120.8063 − (−1106.0964) = −14.710 eV. The error bar is √(0.064² + 0.076² + 0.000²), which is rounded to 0.10 eV.

Against the pure elements, with E_F = 0, E_f = −14.774 + (0.182) − (−11.032) + (+1)(2.960) = −0.60 ± 0.10 eV. It becomes −0.60 − (−1.41) = 0.81 eV when fixed by the rival phases.

##### Charge 0

VASP printed this energy after each step of the relaxation, in eV, and then these last iterations.

```
   1 F= -.11158319E+04 E0= -.11158318E+04  d E =-.626777E-04  mag=     0.9833
   1 F= -.11162481E+04 E0= -.11162481E+04  d E =-.111625E+04  mag=     0.9993
   2 F= -.11163397E+04 E0= -.11163397E+04  d E =-.111634E+04  mag=     0.9994
   3 F= -.11163693E+04 E0= -.11163692E+04  d E =-.111637E+04  mag=     0.9994
   4 F= -.11163822E+04 E0= -.11163822E+04  d E =-.111638E+04  mag=     0.9996
   5 F= -.11163890E+04 E0= -.11163890E+04  d E =-.111639E+04  mag=     0.9997
   6 F= -.11163929E+04 E0= -.11163929E+04  d E =-.111639E+04  mag=     0.9999
   7 F= -.11163954E+04 E0= -.11163954E+04  d E =-.111640E+04  mag=     0.9999
   1 F= -.11163969E+04 E0= -.11163969E+04  d E =-.274435E-05  mag=     1.0000

       N       E                     dE             d eps       ncg     rms          rms(c)
...
DAV:   4    -0.111639650418E+04    0.12338E-01   -0.15170E-01  1232   0.911E-01    0.645E-01
DAV:   5    -0.111639767795E+04   -0.11738E-02   -0.38132E-02  1224   0.520E-01    0.450E-01
DAV:   6    -0.111639735970E+04    0.31826E-03   -0.54011E-03  1088   0.316E-01    0.342E-01
DAV:   7    -0.111639705917E+04    0.30053E-03   -0.98658E-04   920   0.165E-01    0.216E-01
DAV:   8    -0.111639688188E+04    0.17729E-03   -0.16799E-03   936   0.139E-01    0.104E-01
DAV:   9    -0.111639686441E+04    0.17470E-04   -0.29310E-04   600   0.897E-02
   1 F= -.11163969E+04 E0= -.11163969E+04  d E =-.274435E-05  mag=     1.0000

  free  energy   TOTEN  =     -1116.39686441 eV
  energy  without entropy=    -1116.39686166  energy(sigma->0) =    -1116.39686303
```

It started from PET-MAD's structure, with the bonds round one or two ions bent to hold the extra charge, slightly shaken. In 9 steps F fell by 0.57 eV, E0 ended at −1116.3969 eV, and the largest force ended at 0.036 eV/Å. The cell's moment is 1.00 μB. The relaxation and the second sampling of k took 18 min of wall time on 16 CPU cores.

Its atoms are Li 1 to 8, Ga 9 to 17, Pd 18 to 25 and I 26 to 57. These are the relaxed atoms nearest to the defect, and any others that moved far or hold much spin, with the moments that VASP found in their spheres.

| Atom | From the defect (Å) | Offset x, y, z (Å) | Moved (Å) | Moment (μB) |
|---|---|---|---|---|
| Ga17 (the defect's) | 0.00 | 0.00 0.00 0.00 |  | 0.00 |
| Ga11 | 2.35 | 1.82 −0.02 1.48 | 1.15 | 0.00 |
| Pd22 | 2.45 | 0.26 −2.11 −1.23 | 0.63 | 0.07 |
| I43 | 2.57 | −1.62 1.92 0.56 | 0.62 | 0.00 |
| I40 | 2.75 | 1.06 0.16 −2.54 | 0.28 | 0.02 |
| I32 | 2.87 | −1.25 −2.39 0.98 | 0.27 | 0.01 |
| Li6 | 3.45 | −1.22 2.13 −2.43 | 0.35 | 0.00 |
| Li8 | 3.60 | −3.52 −0.30 0.71 | 0.24 | 0.00 |
| Pd20 | 3.77 | 1.54 −2.14 2.69 | 0.55 | 0.08 |
| Ga14 | 3.92 | −1.65 −2.31 −2.70 | 0.56 | 0.03 |
| I57 | 3.92 | 3.07 −2.38 0.50 | 0.30 | 0.01 |
| I50 | 3.99 | −3.22 −0.23 −2.35 | 0.26 | 0.01 |
| I37 | 4.03 | 3.42 1.92 0.93 | 0.58 | 0.00 |
| I49 | 4.08 | 0.75 0.13 4.01 | 0.22 | 0.03 |
| Pd19 | 4.87 | 0.44 −2.84 −3.93 | 0.37 | 0.06 |
| Ga9 | 5.89 | 3.46 −2.33 4.16 | 0.48 | 0.03 |
| Pd25 | 6.27 | 1.37 −2.85 5.42 | 0.34 | 0.06 |

These pairs are much closer than any of their kind in the perfect crystal: Ga–Ga at 2.35 Å.

VASP's levels round the last filled one were these, in eV.

```
 spin component 1
 k-point     1 :       0.2300   -0.2300   -0.2500
  band No.  band energies     occupation
    210       3.0457      1.00000
    211       3.1193      1.00000
    212       3.1545      1.00000
    213       3.2298      1.00000
    214       3.2566      1.00000
    215       4.2561      0.99998
    216       4.6137      0.00000
    217       4.7591      0.00000
    218       4.8329      0.00000
    219       4.9016      0.00000
    220       4.9738      0.00000
    221       5.1442      0.00000
 spin component 2
 k-point     1 :       0.2300   -0.2300   -0.2500
  band No.  band energies     occupation
    209       3.0351      1.00000
    210       3.0637      1.00000
    211       3.1475      1.00000
    212       3.1710      1.00000
    213       3.2676      1.00000
    214       3.2915      1.00000
    215       4.3715      0.00002
    216       4.6652      0.00000
    217       4.8009      0.00000
    218       4.8644      0.00000
    219       4.9308      0.00000
    220       5.0183      0.00000
```

The mean potential at the atoms differs from the perfect cell's so that −0.148 eV is added to each, and the perfect cell's highest filled level, 3.185 eV, is taken away. The shares are from VASP's projections on the atoms.

| Spin | Band | Level (eV) | Filling | Atoms spanned | Largest shares |
|---|---|---|---|---|---|
| up | 215 | 0.92 | 1.00 | 21.4 | Pd19 9%, Pd25 9%, Pd20 8% |
| up | 216 | 1.28 | 0.00 | 25 | Pd18 8%, Pd21 8%, Pd23 7% |
| down | 214 | −0.04 | 1.00 | 15.7 | Pd25 12%, Pd20 12%, Pd22 11% |
| down | 215 | 1.04 | 0.00 | 24.5 | Pd25 8%, Pd19 8%, Pd20 7% |

The orbital that holds the electron, or part of it, spans 21.4 atoms and lies near the conduction band's edge, so the electron has gone to the band. From this start the defect doesn't localise that carrier, so this isn't counted as a charge state of its own. The carrier is taken as free, which leaves out any weaker binding.

##### Its transition levels

Only charge +1 counts as a state of its own, so no level is found.

#### The Ga-on-Li antisite, on site Li1

##### Charge +2, started with one Ga oxidised by two

VASP printed this energy after each step of the relaxation, in eV, and then these last iterations.

```
   1 F= -.11193172E+04 E0= -.11193172E+04  d E =-.315855E-12
   1 F= -.11197241E+04 E0= -.11197241E+04  d E =-.111972E+04
   2 F= -.11198502E+04 E0= -.11198502E+04  d E =-.111985E+04
   3 F= -.11198952E+04 E0= -.11198952E+04  d E =-.111990E+04
   4 F= -.11199129E+04 E0= -.11199129E+04  d E =-.111991E+04
   5 F= -.11199191E+04 E0= -.11199191E+04  d E =-.111992E+04
   6 F= -.11199233E+04 E0= -.11199233E+04  d E =-.111992E+04
   7 F= -.11199254E+04 E0= -.11199254E+04  d E =-.111993E+04
   8 F= -.11199269E+04 E0= -.11199269E+04  d E =-.111993E+04
   9 F= -.11199275E+04 E0= -.11199275E+04  d E =-.111993E+04
  10 F= -.11199290E+04 E0= -.11199290E+04  d E =-.111993E+04
  11 F= -.11199301E+04 E0= -.11199301E+04  d E =-.111993E+04
   1 F= -.11199308E+04 E0= -.11199308E+04  d E =-.280019E-12

       N       E                     dE             d eps       ncg     rms          rms(c)
DAV:   1    -0.111996648722E+04   -0.11200E+04   -0.18527E+00   480   0.280E+00    0.218E+00
DAV:   2    -0.111994094575E+04    0.25541E-01   -0.18377E-01   612   0.144E+00    0.685E-01
DAV:   3    -0.111993168688E+04    0.92589E-02   -0.35696E-02   504   0.604E-01    0.402E-01
DAV:   4    -0.111993089490E+04    0.79199E-03   -0.18233E-02   624   0.402E-01    0.216E-01
DAV:   5    -0.111993081148E+04    0.83419E-04   -0.42837E-03   528   0.237E-01    0.147E-01
DAV:   6    -0.111993082288E+04   -0.11397E-04   -0.71749E-04   408   0.908E-02
   1 F= -.11199308E+04 E0= -.11199308E+04  d E =-.280019E-12

  free  energy   TOTEN  =     -1119.93082288 eV
  energy  without entropy=    -1119.93082288  energy(sigma->0) =    -1119.93082288
```

It has 2 holes more than the nominal charges would give. It started from the atoms of charge 0, with that cation's neighbours drawn in. In 13 steps F fell by 0.61 eV, E0 ended at −1119.9308 eV, and the largest force ended at 0.018 eV/Å. Its electrons are even in number, and this run had no unpaired spins. The relaxation and the second sampling of k took 13 min of wall time on 16 CPU cores.

Its atoms are Li 1 to 7, Ga 8 to 16, Pd 17 to 24 and I 25 to 56. These are the relaxed atoms nearest to the defect, and any others that moved far.

| Atom | From the defect (Å) | Offset x, y, z (Å) | Moved (Å) |
|---|---|---|---|
| Ga12 (the defect's) | 0.00 | 0.00 0.00 0.00 | 0.17 |
| I29 | 2.79 | −1.87 2.06 0.23 | 0.10 |
| I37 | 2.81 | 1.89 2.07 −0.24 | 0.09 |
| I51 | 2.87 | 2.02 −2.03 −0.07 | 0.24 |
| I41 | 2.87 | −2.03 −2.02 0.09 | 0.25 |
| I50 | 2.88 | −0.23 −0.17 −2.87 | 0.18 |
| I44 | 2.88 | 0.25 −0.17 2.87 | 0.17 |
| Ga9 | 4.17 | 1.99 1.87 3.15 | 0.18 |
| Ga8 | 4.17 | −1.97 1.88 −3.16 | 0.20 |
| Ga11 | 4.29 | 4.26 −0.46 −0.01 | 0.06 |
| Ga16 | 4.31 | −4.28 −0.46 −0.05 | 0.08 |
| Pd22 | 4.40 | 3.86 1.51 1.49 | 0.11 |
| Pd24 | 4.40 | −3.84 1.55 −1.51 | 0.15 |
| Li6 | 4.62 | −2.29 −2.57 −3.07 | 0.12 |

VASP's levels round the last filled one were these, in eV.

```
 k-point     1 :       0.2300   -0.2300   -0.2500
  band No.  band energies     occupation
    208       2.9728      2.00000
    209       3.0086      2.00000
    210       3.0721      2.00000
    211       3.0966      2.00000
    212       3.1265      2.00000
    213       3.2063      2.00000
    214       4.0759      0.00000
    215       4.3222      0.00000
    216       4.6139      0.00000
    217       4.6504      0.00000
    218       4.7446      0.00000
    219       4.7887      0.00000
```

The mean potential at the atoms differs from the perfect cell's so that −0.032 eV is added to each, and the perfect cell's highest filled level, 3.185 eV, is taken away. The shares are from VASP's projections on the atoms.

| Band | Level (eV) | Filling | Atoms spanned | Largest shares |
|---|---|---|---|---|
| 213 | −0.01 | 1.00 | 25.1 | Pd20 10%, Pd19 6%, I45 6% |
| 214 | 0.86 | 0.00 | 7.6 | Ga12 32%, I37 7%, I29 7% |

VASP's potentials at the atoms were these, in eV.

```
       1 -28.5975       2 -28.3462       3 -28.3629       4 -28.5047       5 -28.6142
       6 -28.6358       7 -28.3996       8 -71.7834       9 -71.7991      10 -71.6688
      11 -71.8237      12 -72.3388      13 -71.6897      14 -71.6851      15 -71.6688
      16 -71.8203      17 -81.6226      18 -81.5957      19 -81.5784      20 -81.5810
      21 -81.5641      22 -81.6731      23 -81.5405      24 -81.6467      25 -97.0346
      26 -96.8870      27 -97.0235      28 -96.8978      29 -97.6703      30 -97.1053
      31 -97.0650      32 -97.1226      33 -97.0013      34 -96.9250      35 -97.0206
      36 -96.8992      37 -97.6753      38 -97.1914      39 -97.1005      40 -97.0821
      41 -97.5202      42 -96.9326      43 -96.9288      44 -97.5008      45 -97.0397
      46 -96.9835      47 -97.2527      48 -97.0962      49 -96.8919      50 -97.5130
      51 -97.5254      52 -96.9483      53 -97.0652      54 -97.0382      55 -97.0652
      56 -97.2579
```

The point-charge model gives +0.412 eV for the images. Beyond 5.99 Å the 31 far atoms' potentials differ from the model's by −0.019 V, with a scatter of 0.071 V. So E_corr = 0.412 − (+2)(−0.019) = +0.451 eV.

E_defect − E_perfect = −1119.9308 − (−1105.9636) = −13.967 eV.

With the second sampling of k the same atoms gave this.

```
   1 F= -.11200721E+04 E0= -.11200721E+04  d E =-.620658E-13
```

There the difference is −1120.0721 − (−1106.0964) = −13.976 eV. The error bar is √(0.008² + 0.141² + 0.001²), which is rounded to 0.14 eV.

Against the pure elements, with E_F = 0, E_f = −13.967 + (0.451) + (−2.320) − (−11.032) + (+2)(2.960) = 1.12 ± 0.14 eV. It becomes 1.12 + (−2.38) − (−1.41) = 0.14 eV when fixed by the rival phases.

##### Charge 0

VASP printed this energy after each step of the relaxation, in eV, and then these last iterations.

```
   1 F= -.11121675E+04 E0= -.11121675E+04  d E =-.119499E-16
   1 F= -.11122302E+04 E0= -.11122302E+04  d E =-.111223E+04
   2 F= -.11122447E+04 E0= -.11122447E+04  d E =-.111224E+04
   3 F= -.11122500E+04 E0= -.11122500E+04  d E =-.111225E+04
   4 F= -.11122524E+04 E0= -.11122524E+04  d E =-.111225E+04
   1 F= -.11122534E+04 E0= -.11122534E+04  d E =-.227513E-17

       N       E                     dE             d eps       ncg     rms          rms(c)
...
DAV:   2    -0.111228314823E+04    0.65780E-01   -0.34583E-01   588   0.171E+00    0.103E+00
DAV:   3    -0.111225483132E+04    0.28317E-01   -0.90278E-02   504   0.756E-01    0.543E-01
DAV:   4    -0.111225371762E+04    0.11137E-02   -0.44603E-02   600   0.556E-01    0.305E-01
DAV:   5    -0.111225347355E+04    0.24407E-03   -0.82514E-03   552   0.348E-01    0.254E-01
DAV:   6    -0.111225346815E+04    0.54092E-05   -0.12502E-03   544   0.107E-01    0.211E-01
DAV:   7    -0.111225341800E+04    0.50144E-04   -0.29186E-04   288   0.665E-02
   1 F= -.11122534E+04 E0= -.11122534E+04  d E =-.227513E-17

  free  energy   TOTEN  =     -1112.25341800 eV
  energy  without entropy=    -1112.25341800  energy(sigma->0) =    -1112.25341800
```

At this charge every ion could keep its nominal one. It started from PET-MAD's structure, slightly shaken. In 6 steps F fell by 0.09 eV, E0 ended at −1112.2534 eV, and the largest force ended at 0.025 eV/Å. Its electrons are even in number, and this run had no unpaired spins. The relaxation and the second sampling of k took 7 min of wall time on 16 CPU cores.

Its atoms are Li 1 to 7, Ga 8 to 16, Pd 17 to 24 and I 25 to 56. These are the relaxed atoms nearest to the defect, and any others that moved far.

| Atom | From the defect (Å) | Offset x, y, z (Å) | Moved (Å) |
|---|---|---|---|
| Ga12 (the defect's) | 0.00 | 0.00 0.00 0.00 | 0.04 |
| I29 | 3.13 | −2.04 2.37 0.13 | 0.14 |
| I37 | 3.15 | 2.05 2.38 −0.19 | 0.14 |
| I44 | 3.17 | 0.36 −0.13 3.14 | 0.20 |
| I41 | 3.18 | −2.39 −2.11 −0.11 | 0.24 |
| I51 | 3.19 | 2.38 −2.12 0.06 | 0.24 |
| I50 | 3.19 | −0.34 −0.15 −3.17 | 0.17 |
| Ga9 | 4.10 | 2.01 1.92 3.02 | 0.06 |
| Ga8 | 4.13 | −1.98 1.91 −3.07 | 0.06 |
| Ga11 | 4.30 | 4.28 −0.32 −0.02 | 0.06 |
| Ga16 | 4.32 | −4.31 −0.32 −0.04 | 0.07 |
| Li5 | 4.47 | 2.35 −2.30 3.02 | 0.07 |
| Li6 | 4.49 | −2.33 −2.30 −3.07 | 0.06 |
| Pd22 | 4.55 | 3.97 1.63 1.50 | 0.05 |

VASP's levels round the last filled one were these, in eV.

```
 k-point     1 :       0.2300   -0.2300   -0.2500
  band No.  band energies     occupation
    209       3.0172      2.00000
    210       3.0671      2.00000
    211       3.0953      2.00000
    212       3.1194      2.00000
    213       3.2308      2.00000
    214       3.5995      2.00000
    215       4.3409      0.00000
    216       4.6189      0.00000
    217       4.6403      0.00000
    218       4.8057      0.00000
    219       4.8173      0.00000
    220       4.8420      0.00000
```

The mean potential at the atoms differs from the perfect cell's so that −0.056 eV is added to each, and the perfect cell's highest filled level, 3.185 eV, is taken away. The shares are from VASP's projections on the atoms.

| Band | Level (eV) | Filling | Atoms spanned | Largest shares |
|---|---|---|---|---|
| 214 | 0.36 | 1.00 | 8.5 | Ga12 29%, I29 9%, I37 8% |
| 215 | 1.10 | 0.00 | 30 | Pd18 6%, Pd22 6%, Pd24 6% |

E_defect − E_perfect = −1112.2534 − (−1105.9636) = −6.290 eV.

With the second sampling of k the same atoms gave this.

```
   1 F= -.11123761E+04 E0= -.11123761E+04  d E =-.781302E-20
```

There the difference is −1112.3761 − (−1106.0964) = −6.280 eV. The error bar is √(0.010² + 0.001²), which is rounded to 0.01 eV.

Against the pure elements, with E_F = 0, E_f = −6.290 + (−2.320) − (−11.032) = 2.42 ± 0.01 eV. It becomes 2.42 + (−2.38) − (−1.41) = 1.45 eV when fixed by the rival phases.

##### Charge −1

VASP printed this energy after each step of the relaxation, in eV, and then these last iterations.

```
   1 F= -.11078268E+04 E0= -.11078266E+04  d E =-.450227E-03  mag=     0.9837
   1 F= -.11079368E+04 E0= -.11079366E+04  d E =-.110794E+04  mag=     0.9904
   2 F= -.11079636E+04 E0= -.11079634E+04  d E =-.110796E+04  mag=     0.9906
   3 F= -.11079729E+04 E0= -.11079727E+04  d E =-.110797E+04  mag=     0.9906
   4 F= -.11079750E+04 E0= -.11079748E+04  d E =-.110797E+04  mag=     0.9905
   1 F= -.11079763E+04 E0= -.11079761E+04  d E =-.382711E-03  mag=     0.9907

       N       E                     dE             d eps       ncg     rms          rms(c)
...
DAV:   2    -0.110800011716E+04    0.50023E-01   -0.31904E-01  1152   0.186E+00    0.896E-01
DAV:   3    -0.110797913395E+04    0.20983E-01   -0.67656E-02  1016   0.783E-01    0.551E-01
DAV:   4    -0.110797630459E+04    0.28294E-02   -0.36581E-02  1152   0.491E-01    0.281E-01
DAV:   5    -0.110797638424E+04   -0.79651E-04   -0.10210E-02  1168   0.312E-01    0.227E-01
DAV:   6    -0.110797635801E+04    0.26223E-04   -0.14546E-03  1112   0.124E-01    0.203E-01
DAV:   7    -0.110797628852E+04    0.69498E-04   -0.16100E-04   528   0.506E-02
   1 F= -.11079763E+04 E0= -.11079761E+04  d E =-.382711E-03  mag=     0.9907

  free  energy   TOTEN  =     -1107.97628852 eV
  energy  without entropy=    -1107.97590581  energy(sigma->0) =    -1107.97609716
```

It started from the perfect crystal's positions, with the bonds round one or two ions bent to hold the extra charge, slightly shaken. In 6 steps F fell by 0.15 eV, E0 ended at −1107.9761 eV, and the largest force ended at 0.022 eV/Å. The cell's moment is 0.99 μB. The relaxation and the second sampling of k took 13 min of wall time on 16 CPU cores.

Its atoms are Li 1 to 7, Ga 8 to 16, Pd 17 to 24 and I 25 to 56. These are the relaxed atoms nearest to the defect, and any others that moved far or hold much spin, with the moments that VASP found in their spheres.

| Atom | From the defect (Å) | Offset x, y, z (Å) | Moved (Å) | Moment (μB) |
|---|---|---|---|---|
| Ga12 (the defect's) | 0.00 | 0.00 0.00 0.00 | 0.05 | 0.00 |
| I29 | 3.12 | −2.01 2.38 0.15 | 0.12 | 0.01 |
| I37 | 3.13 | 2.02 2.39 −0.20 | 0.11 | 0.01 |
| I44 | 3.17 | 0.33 −0.13 3.15 | 0.20 | 0.01 |
| I50 | 3.19 | −0.30 −0.15 −3.17 | 0.18 | 0.01 |
| I41 | 3.19 | −2.36 −2.15 −0.10 | 0.26 | 0.01 |
| I51 | 3.20 | 2.36 −2.15 0.06 | 0.25 | 0.01 |
| Ga9 | 4.09 | 1.98 1.93 3.01 | 0.04 | 0.02 |
| Ga8 | 4.10 | −1.94 1.93 −3.06 | 0.07 | 0.02 |
| Ga11 | 4.30 | 4.28 −0.35 −0.02 | 0.08 | 0.03 |
| Ga16 | 4.30 | −4.29 −0.35 −0.02 | 0.08 | 0.03 |
| Li5 | 4.46 | 2.34 −2.29 3.02 | 0.06 | 0.00 |
| Pd24 | 4.47 | −3.88 1.58 −1.55 | 0.13 | 0.05 |
| Li6 | 4.47 | −2.33 −2.29 −3.05 | 0.05 | 0.00 |

VASP's levels round the last filled one were these, in eV.

```
 spin component 1
 k-point     1 :       0.2300   -0.2300   -0.2500
  band No.  band energies     occupation
    210       3.0338      1.00000
    211       3.0880      1.00000
    212       3.1028      1.00000
    213       3.2015      1.00000
    214       3.5890      1.00000
    215       4.2105      0.99536
    216       4.5158      0.00000
    217       4.5926      0.00000
    218       4.7874      0.00000
    219       4.7949      0.00000
    220       4.8309      0.00000
    221       4.8830      0.00000
 spin component 2
 k-point     1 :       0.2300   -0.2300   -0.2500
  band No.  band energies     occupation
    209       3.0268      1.00000
    210       3.0640      1.00000
    211       3.1160      1.00000
    212       3.1274      1.00000
    213       3.2346      1.00000
    214       3.6027      1.00000
    215       4.2841      0.00464
    216       4.5822      0.00000
    217       4.6439      0.00000
    218       4.8289      0.00000
    219       4.8452      0.00000
    220       4.8673      0.00000
```

The mean potential at the atoms differs from the perfect cell's so that −0.089 eV is added to each, and the perfect cell's highest filled level, 3.185 eV, is taken away. The shares are from VASP's projections on the atoms.

| Spin | Band | Level (eV) | Filling | Atoms spanned | Largest shares |
|---|---|---|---|---|---|
| up | 214 | 0.31 | 1.00 | 8.5 | Ga12 29%, I29 9%, I37 9% |
| up | 215 | 0.94 | 1.00 | 29.4 | Pd18 6%, Pd24 6%, Pd22 6% |
| up | 216 | 1.24 | 0.00 | 31.1 | Pd22 6%, Pd20 6%, Pd24 5% |
| down | 214 | 0.33 | 1.00 | 8.5 | Ga12 29%, I29 9%, I37 9% |
| down | 215 | 1.01 | 0.00 | 29.4 | Pd18 6%, Pd24 6%, Pd22 6% |

The orbital that holds the electron, or part of it, spans 29.4 atoms and lies near the conduction band's edge, so the electron has gone to the band. From this start the defect doesn't localise that carrier, so this isn't counted as a charge state of its own. The carrier is taken as free, which leaves out any weaker binding.

##### Its transition levels

Its lowest states cross where E_F = (2.42 − (1.12))/2 = 0.65 eV, from +2 to 0.

#### The Ga-on-Pd antisite, on site Pd1

##### Charge +1

VASP printed this energy after each step of the relaxation, in eV, and then these last iterations.

```
   1 F= -.10956142E+04 E0= -.10956142E+04  d E =-.987366E-18  mag=     0.0000
   1 F= -.10963120E+04 E0= -.10963120E+04  d E =-.109631E+04  mag=     0.0000
   2 F= -.10964727E+04 E0= -.10964727E+04  d E =-.109647E+04  mag=     0.0000
   3 F= -.10965906E+04 E0= -.10965906E+04  d E =-.109659E+04  mag=     0.0000
   4 F= -.10967282E+04 E0= -.10967282E+04  d E =-.109673E+04  mag=     0.0000
   5 F= -.10968265E+04 E0= -.10968265E+04  d E =-.109683E+04  mag=     0.0000
   6 F= -.10968689E+04 E0= -.10968689E+04  d E =-.109687E+04  mag=    -0.0000
   7 F= -.10968790E+04 E0= -.10968790E+04  d E =-.109688E+04  mag=    -0.0000
   8 F= -.10970259E+04 E0= -.10970259E+04  d E =-.109703E+04  mag=     0.0000
   9 F= -.10972135E+04 E0= -.10972135E+04  d E =-.109721E+04  mag=     0.0000
  10 F= -.10973291E+04 E0= -.10973291E+04  d E =-.109733E+04  mag=     0.0000
  11 F= -.10973845E+04 E0= -.10973845E+04  d E =-.109738E+04  mag=     0.0000
  12 F= -.10974126E+04 E0= -.10974126E+04  d E =-.109741E+04  mag=    -0.0000
  13 F= -.10974295E+04 E0= -.10974295E+04  d E =-.109743E+04  mag=     0.0000
  14 F= -.10974329E+04 E0= -.10974329E+04  d E =-.109743E+04  mag=    -0.0000
  15 F= -.10974457E+04 E0= -.10974457E+04  d E =-.109745E+04  mag=     0.0000
  16 F= -.10974647E+04 E0= -.10974647E+04  d E =-.109746E+04  mag=     0.0000
  17 F= -.10975344E+04 E0= -.10975344E+04  d E =-.109753E+04  mag=    -0.0000
  18 F= -.10975012E+04 E0= -.10975012E+04  d E =-.109750E+04  mag=     0.0000
  19 F= -.10976042E+04 E0= -.10976042E+04  d E =-.109760E+04  mag=    -0.0000
  20 F= -.10976729E+04 E0= -.10976729E+04  d E =-.109767E+04  mag=     0.0000
  21 F= -.10977334E+04 E0= -.10977334E+04  d E =-.109773E+04  mag=     0.0000
  22 F= -.10977823E+04 E0= -.10977823E+04  d E =-.109778E+04  mag=    -0.0000
  23 F= -.10978030E+04 E0= -.10978030E+04  d E =-.109780E+04  mag=    -0.0000
  24 F= -.10978174E+04 E0= -.10978174E+04  d E =-.109782E+04  mag=     0.0000
  25 F= -.10978245E+04 E0= -.10978245E+04  d E =-.109782E+04  mag=     0.0000
  26 F= -.10978313E+04 E0= -.10978313E+04  d E =-.109783E+04  mag=     0.0000
  27 F= -.10978340E+04 E0= -.10978340E+04  d E =-.109783E+04  mag=    -0.0000
   1 F= -.10978358E+04 E0= -.10978358E+04  d E =-.236537E-12  mag=    -0.0000

       N       E                     dE             d eps       ncg     rms          rms(c)
...
DAV:   3    -0.109783921385E+04    0.39262E-01   -0.13139E-01   912   0.969E-01    0.701E-01
DAV:   4    -0.109783577433E+04    0.34395E-02   -0.61409E-02  1184   0.750E-01    0.377E-01
DAV:   5    -0.109783599773E+04   -0.22340E-03   -0.14741E-02  1152   0.425E-01    0.320E-01
DAV:   6    -0.109783595802E+04    0.39708E-04   -0.22006E-03  1168   0.165E-01    0.266E-01
DAV:   7    -0.109783583918E+04    0.11885E-03   -0.31207E-04   592   0.787E-02    0.137E-01
DAV:   8    -0.109783576676E+04    0.72418E-04   -0.55482E-04   832   0.767E-02
   1 F= -.10978358E+04 E0= -.10978358E+04  d E =-.236537E-12  mag=    -0.0000

  free  energy   TOTEN  =     -1097.83576676 eV
  energy  without entropy=    -1097.83576676  energy(sigma->0) =    -1097.83576676
```

It has 2 holes more than the nominal charges would give. It started from the perfect crystal's positions, with the bonds round one or two ions bent to hold the extra charge, slightly shaken. In 29 steps F fell by 2.22 eV, E0 ended at −1097.8358 eV, and the largest force ended at 0.044 eV/Å. The cell's moment is 0.00 μB. The relaxation and the second sampling of k took 35 min of wall time on 16 CPU cores.

Its atoms are Li 1 to 8, Ga 9 to 17, Pd 18 to 24 and I 25 to 56. These are the relaxed atoms nearest to the defect, and any others that moved far or hold much spin, with the moments that VASP found in their spheres.

| Atom | From the defect (Å) | Offset x, y, z (Å) | Moved (Å) | Moment (μB) |
|---|---|---|---|---|
| Ga17 (the defect's) | 0.00 | 0.00 0.00 0.00 | 1.25 | 0.00 |
| Ga11 | 2.35 | −0.12 1.95 1.30 | 1.06 | 0.00 |
| I56 | 2.60 | 2.11 −1.42 0.55 | 0.16 | 0.00 |
| I31 | 2.61 | −2.08 −1.44 0.65 | 0.40 | 0.00 |
| I39 | 2.64 | 0.08 0.90 −2.48 | 0.25 | 0.00 |
| Pd20 | 2.99 | 0.31 −1.20 2.72 | 0.55 | 0.00 |
| I36 | 3.92 | 2.14 3.17 0.86 | 0.51 | 0.00 |
| I48 | 4.01 | −0.29 1.19 3.82 | 0.18 | 0.00 |
| I42 | 4.01 | −2.38 3.14 0.76 | 0.50 | 0.00 |
| Ga14 | 4.14 | −2.67 −1.32 −2.87 | 0.71 | 0.00 |
| Pd19 | 4.14 | −0.47 −1.51 −3.83 | 0.14 | 0.00 |
| I46 | 4.15 | 0.16 −3.52 −2.19 | 0.14 | 0.00 |
| Li4 | 4.31 | 4.16 0.82 0.78 | 0.12 | 0.00 |
| Li6 | 4.38 | −2.05 3.16 −2.25 | 0.15 | 0.00 |
| Ga9 | 4.87 | 2.28 −1.30 4.10 | 0.37 | 0.00 |
| Pd24 | 5.76 | 0.20 −1.89 5.43 | 0.43 | 0.00 |
| Ga16 | 6.25 | −0.06 −3.75 −5.00 | 0.38 | 0.00 |

These pairs are much closer than any of their kind in the perfect crystal: Ga–Ga at 2.35 Å.

VASP's levels round the last filled one were these, in eV. The second spin's were the same.

```
 spin component 1
 k-point     1 :       0.2300   -0.2300   -0.2500
  band No.  band energies     occupation
    204       2.9356      1.00000
    205       2.9605      1.00000
    206       3.0354      1.00000
    207       3.0924      1.00000
    208       3.1835      1.00000
    209       3.1966      1.00000
    210       4.2931      0.00000
    211       4.5172      0.00000
    212       4.6164      0.00000
    213       4.7124      0.00000
    214       4.7958      0.00000
    215       4.8514      0.00000
```

The mean potential at the atoms differs from the perfect cell's so that +0.009 eV is added to each, and the perfect cell's highest filled level, 3.185 eV, is taken away. The shares are from VASP's projections on the atoms.

| Band | Level (eV) | Filling | Atoms spanned | Largest shares |
|---|---|---|---|---|
| 209 | 0.02 | 1.00 | 8.7 | Pd20 28%, Pd24 13%, I38 9% |
| 210 | 1.12 | 0.00 | 22.2 | Pd19 11%, Pd20 9%, Pd24 7% |

VASP's potentials at the atoms were these, in eV.

```
       1 -28.6249       2 -28.5282       3 -28.6072       4 -28.6594       5 -28.6158
       6 -28.6598       7 -28.4517       8 -28.7077       9 -71.7464      10 -71.7807
      11 -71.5871      12 -71.8010      13 -71.7822      14 -72.1376      15 -71.7833
      16 -71.7944      17 -71.5977      18 -81.5984      19 -81.9132      20 -81.1503
      21 -81.6106      22 -81.6082      23 -81.5845      24 -81.4896      25 -97.0805
      26 -97.0229      27 -97.0293      28 -97.3075      29 -97.5230      30 -97.0995
      31 -97.2417      32 -97.1172      33 -97.0358      34 -97.0761      35 -97.0561
      36 -97.0377      37 -97.1191      38 -97.1806      39 -97.4258      40 -97.0889
      41 -97.0167      42 -97.0620      43 -97.0997      44 -97.0432      45 -97.1207
      46 -97.2291      47 -97.0943      48 -97.5861      49 -97.2611      50 -97.0863
      51 -97.0504      52 -97.0233      53 -97.6246      54 -97.1979      55 -97.1305
      56 -97.3762
```

The point-charge model gives +0.103 eV for the images. Beyond 5.99 Å the 29 far atoms' potentials differ from the model's by +0.028 V, with a scatter of 0.076 V. So E_corr = 0.103 − (+1)(0.028) = +0.075 eV.

E_defect − E_perfect = −1097.8358 − (−1105.9636) = 8.128 eV.

With the second sampling of k the same atoms gave this.

```
   1 F= -.10979050E+04 E0= -.10979050E+04  d E =-.944856E-12  mag=     0.0000
```

There the difference is −1097.9050 − (−1106.0964) = 8.191 eV. The error bar is √(0.064² + 0.076² + 0.002²), which is rounded to 0.10 eV.

Against the pure elements, with E_F = 0, E_f = 8.128 + (0.075) − (−11.032) + (−22.691) + (+1)(2.960) = −0.50 ± 0.10 eV. It becomes −0.50 − (−1.41) + (−0.18) = 0.73 eV when fixed by the rival phases.

Another start, started with one Ga oxidised by two, ended at nearly the same energy, in 35 min of wall time on 16 CPU cores.

```
1 F= -.10978413E+04 E0= -.10978413E+04  d E =-.376479E-12
```

##### Charge 0

VASP printed this energy after each step of the relaxation, in eV, and then these last iterations.

```
   1 F= -.10925937E+04 E0= -.10925937E+04  d E =-.736501E-12  mag=     1.0000
   1 F= -.10929130E+04 E0= -.10929130E+04  d E =-.109291E+04  mag=     1.0000
   2 F= -.10929678E+04 E0= -.10929678E+04  d E =-.109297E+04  mag=     1.0000
   3 F= -.10929986E+04 E0= -.10929986E+04  d E =-.109300E+04  mag=     1.0000
   4 F= -.10930180E+04 E0= -.10930180E+04  d E =-.109302E+04  mag=     1.0000
   5 F= -.10930271E+04 E0= -.10930271E+04  d E =-.109303E+04  mag=     1.0000
   6 F= -.10930348E+04 E0= -.10930348E+04  d E =-.109303E+04  mag=     1.0000
   7 F= -.10930378E+04 E0= -.10930378E+04  d E =-.109304E+04  mag=     1.0000
   8 F= -.10930598E+04 E0= -.10930598E+04  d E =-.109306E+04  mag=     1.0000
   9 F= -.10930823E+04 E0= -.10930823E+04  d E =-.109308E+04  mag=     1.0000
  10 F= -.10930958E+04 E0= -.10930958E+04  d E =-.109310E+04  mag=     1.0000
  11 F= -.10931018E+04 E0= -.10931018E+04  d E =-.109310E+04  mag=     1.0000
  12 F= -.10931048E+04 E0= -.10931048E+04  d E =-.109310E+04  mag=     1.0000
  13 F= -.10931064E+04 E0= -.10931064E+04  d E =-.109311E+04  mag=     1.0000
   1 F= -.10931074E+04 E0= -.10931074E+04  d E =-.480169E-13  mag=     1.0000

       N       E                     dE             d eps       ncg     rms          rms(c)
DAV:   1    -0.109315257749E+04   -0.10932E+04   -0.26215E+00   944   0.340E+00    0.253E+00
DAV:   2    -0.109311933285E+04    0.33245E-01   -0.24202E-01  1128   0.188E+00    0.722E-01
DAV:   3    -0.109310785042E+04    0.11482E-01   -0.61526E-02   944   0.835E-01    0.426E-01
DAV:   4    -0.109310731780E+04    0.53262E-03   -0.25106E-02  1240   0.694E-01    0.225E-01
DAV:   5    -0.109310742168E+04   -0.10388E-03   -0.70869E-03  1120   0.314E-01    0.161E-01
DAV:   6    -0.109310743659E+04   -0.14913E-04   -0.84895E-04   960   0.117E-01
   1 F= -.10931074E+04 E0= -.10931074E+04  d E =-.480169E-13  mag=     1.0000

  free  energy   TOTEN  =     -1093.10743659 eV
  energy  without entropy=    -1093.10743659  energy(sigma->0) =    -1093.10743659
```

It has 1 hole more than the nominal charges would give. It started from PET-MAD's structure, with the bonds round one or two ions bent to hold the extra charge, slightly shaken. In 15 steps F fell by 0.51 eV, E0 ended at −1093.1074 eV, and the largest force ended at 0.023 eV/Å. The cell's moment is 1.00 μB. The relaxation and the second sampling of k took 23 min of wall time on 16 CPU cores.

Its atoms are Li 1 to 8, Ga 9 to 17, Pd 18 to 24 and I 25 to 56. These are the relaxed atoms nearest to the defect, and any others that moved far or hold much spin, with the moments that VASP found in their spheres.

| Atom | From the defect (Å) | Offset x, y, z (Å) | Moved (Å) | Moment (μB) |
|---|---|---|---|---|
| Ga17 (the defect's) | 0.00 | 0.00 0.00 0.00 | 0.44 | 0.07 |
| Ga11 | 2.49 | 0.69 1.62 1.77 | 0.18 | 0.00 |
| Ga14 | 2.69 | −1.89 −0.50 −1.85 | 0.55 | 0.11 |
| I46 | 2.79 | 0.98 −2.41 −1.01 | 0.47 | 0.05 |
| I31 | 2.80 | −1.75 −0.95 1.96 | 0.17 | 0.07 |
| I39 | 2.83 | 0.76 1.84 −2.01 | 0.52 | 0.07 |
| Pd19 | 3.25 | 0.33 −0.85 −3.12 | 0.27 | 0.17 |
| Pd20 | 3.43 | 0.89 −0.36 3.30 | 0.17 | 0.02 |
| I56 | 3.63 | 3.05 −0.94 1.72 | 0.30 | 0.01 |
| I42 | 3.93 | −1.41 3.32 1.57 | 0.09 | 0.00 |
| I49 | 4.08 | −3.49 1.57 −1.42 | 0.21 | 0.07 |
| Li6 | 4.16 | −1.37 3.69 −1.36 | 0.04 | 0.00 |
| Li8 | 4.17 | −3.58 1.36 1.67 | 0.06 | 0.00 |
| I28 | 4.51 | −3.42 −2.58 −1.41 | 0.10 | 0.03 |

These pairs are much closer than any of their kind in the perfect crystal: Ga–Ga at 2.49 Å and Ga–Ga at 2.69 Å.

VASP's levels round the last filled one were these, in eV.

```
 spin component 1
 k-point     1 :       0.2300   -0.2300   -0.2500
  band No.  band energies     occupation
    205       2.9316      1.00000
    206       2.9839      1.00000
    207       3.0284      1.00000
    208       3.1231      1.00000
    209       3.2844      1.00000
    210       3.4694      1.00000
    211       4.3179      0.00000
    212       4.5559      0.00000
    213       4.6656      0.00000
    214       4.7490      0.00000
    215       4.7770      0.00000
    216       4.8471      0.00000
 spin component 2
 k-point     1 :       0.2300   -0.2300   -0.2500
  band No.  band energies     occupation
    204       2.8978      1.00000
    205       2.9500      1.00000
    206       2.9972      1.00000
    207       3.0420      1.00000
    208       3.1319      1.00000
    209       3.3404      1.00000
    210       3.9235      0.00000
    211       4.3516      0.00000
    212       4.5696      0.00000
    213       4.6844      0.00000
    214       4.7606      0.00000
    215       4.7855      0.00000
```

The mean potential at the atoms differs from the perfect cell's so that −0.004 eV is added to each, and the perfect cell's highest filled level, 3.185 eV, is taken away. The shares are from VASP's projections on the atoms.

| Spin | Band | Level (eV) | Filling | Atoms spanned | Largest shares |
|---|---|---|---|---|---|
| up | 210 | 0.28 | 1.00 | 12.5 | Pd19 18%, Ga14 13%, I49 8% |
| up | 211 | 1.13 | 0.00 | 24.5 | Pd19 9%, Ga16 7%, Pd24 7% |
| down | 209 | 0.15 | 1.00 | 10.5 | I39 17%, Pd20 15%, I31 12% |
| down | 210 | 0.73 | 0.00 | 10.7 | Pd19 20%, Ga14 14%, Ga17 9% |

E_defect − E_perfect = −1093.1074 − (−1105.9636) = 12.856 eV.

With the second sampling of k the same atoms gave this.

```
   1 F= -.10931895E+04 E0= -.10931895E+04  d E =-.829149E-21  mag=     0.9999
```

There the difference is −1093.1896 − (−1106.0964) = 12.907 eV. The error bar is √(0.051² + 0.001²), which is rounded to 0.05 eV.

Against the pure elements, with E_F = 0, E_f = 12.856 − (−11.032) + (−22.691) = 1.20 ± 0.05 eV. It becomes 1.20 − (−1.41) + (−0.18) = 2.42 eV when fixed by the rival phases.

##### Charge 0, another start, from the atoms of charge −1

VASP printed this energy after each step of the relaxation, in eV, and then these last iterations.

```
   1 F= -.10929751E+04 E0= -.10929751E+04  d E =-.280060E-05  mag=     1.0000
   1 F= -.10931468E+04 E0= -.10931468E+04  d E =-.109315E+04  mag=     1.0000
   2 F= -.10932364E+04 E0= -.10932364E+04  d E =-.109324E+04  mag=     1.0000
   3 F= -.10932739E+04 E0= -.10932739E+04  d E =-.109327E+04  mag=     1.0000
   4 F= -.10932884E+04 E0= -.10932884E+04  d E =-.109329E+04  mag=     1.0001
   5 F= -.10932942E+04 E0= -.10932942E+04  d E =-.109329E+04  mag=     1.0000
   6 F= -.10932989E+04 E0= -.10932989E+04  d E =-.109330E+04  mag=     1.0000
   7 F= -.10933097E+04 E0= -.10933097E+04  d E =-.109331E+04  mag=     1.0000
   8 F= -.10933953E+04 E0= -.10933953E+04  d E =-.109340E+04  mag=     1.0000
   9 F= -.10932934E+04 E0= -.10932934E+04  d E =-.109329E+04  mag=     0.9998
  10 F= -.10934326E+04 E0= -.10934326E+04  d E =-.109343E+04  mag=     1.0000
  11 F= -.10934699E+04 E0= -.10934699E+04  d E =-.109347E+04  mag=     1.0000
  12 F= -.10935253E+04 E0= -.10935253E+04  d E =-.109353E+04  mag=     1.0000
  13 F= -.10936181E+04 E0= -.10936181E+04  d E =-.109362E+04  mag=     1.0000
  14 F= -.10936661E+04 E0= -.10936661E+04  d E =-.109367E+04  mag=     1.0000
  15 F= -.10936956E+04 E0= -.10936956E+04  d E =-.109370E+04  mag=     1.0000
  16 F= -.10937112E+04 E0= -.10937112E+04  d E =-.109371E+04  mag=     1.0000
  17 F= -.10937168E+04 E0= -.10937168E+04  d E =-.109372E+04  mag=     1.0000
  18 F= -.10937209E+04 E0= -.10937209E+04  d E =-.109372E+04  mag=     1.0000
   1 F= -.10937224E+04 E0= -.10937224E+04  d E =-.537997E-10  mag=     1.0000

       N       E                     dE             d eps       ncg     rms          rms(c)
...
DAV:   2    -0.109375972884E+04    0.88536E-01   -0.51505E-01  1136   0.265E+00    0.116E+00
DAV:   3    -0.109372451131E+04    0.35218E-01   -0.13571E-01   952   0.105E+00    0.653E-01
DAV:   4    -0.109372230470E+04    0.22066E-02   -0.60519E-02  1168   0.841E-01    0.339E-01
DAV:   5    -0.109372243185E+04   -0.12715E-03   -0.13070E-02  1064   0.503E-01    0.310E-01
DAV:   6    -0.109372244953E+04   -0.17681E-04   -0.24736E-03  1400   0.179E-01    0.261E-01
DAV:   7    -0.109372236886E+04    0.80678E-04   -0.38583E-04   656   0.713E-02
   1 F= -.10937224E+04 E0= -.10937224E+04  d E =-.537997E-10  mag=     1.0000

  free  energy   TOTEN  =     -1093.72236886 eV
  energy  without entropy=    -1093.72236886  energy(sigma->0) =    -1093.72236886
```

It started from an earlier relaxed structure of charge −1, whose atoms had ended in other places. In 20 steps F fell by 0.75 eV, E0 ended at −1093.7224 eV, and the largest force ended at 0.024 eV/Å. The cell's moment is 1.00 μB. The relaxation and the second sampling of k took 31 min of wall time on 16 CPU cores.

Its atoms are Li 1 to 8, Ga 9 to 17, Pd 18 to 24 and I 25 to 56. These are the relaxed atoms nearest to the defect, and any others that moved far or hold much spin, with the moments that VASP found in their spheres.

| Atom | From the defect (Å) | Offset x, y, z (Å) | Moved (Å) | Moment (μB) |
|---|---|---|---|---|
| Ga17 (the defect's) | 0.00 | 0.00 0.00 0.00 | 1.22 | 0.01 |
| Ga11 | 2.35 | −0.18 1.90 1.38 | 1.02 | 0.00 |
| I56 | 2.60 | 2.08 −1.42 0.64 | 0.15 | 0.00 |
| I39 | 2.61 | 0.07 0.87 −2.46 | 0.27 | 0.02 |
| I31 | 2.65 | −2.12 −1.50 0.54 | 0.53 | 0.02 |
| Pd20 | 3.11 | 0.41 −1.17 2.85 | 0.62 | 0.09 |
| Ga14 | 3.81 | −2.68 −1.43 −2.30 | 0.39 | 0.10 |
| I36 | 3.87 | 2.08 3.13 0.94 | 0.47 | 0.00 |
| I42 | 4.03 | −2.42 3.12 0.83 | 0.49 | 0.00 |
| I48 | 4.09 | −0.35 1.21 3.89 | 0.18 | 0.02 |
| I46 | 4.14 | 0.16 −3.57 −2.10 | 0.12 | 0.01 |
| Pd19 | 4.17 | −0.75 −1.69 −3.73 | 0.41 | 0.11 |
| Li4 | 4.29 | 4.12 0.79 0.86 | 0.10 | 0.00 |
| Li6 | 4.31 | −2.13 3.04 −2.19 | 0.09 | 0.00 |
| Ga9 | 5.04 | 2.33 −1.29 4.28 | 0.50 | 0.02 |
| Pd24 | 5.89 | 0.22 −1.83 5.59 | 0.43 | 0.08 |
| I28 | 5.98 | −4.35 −3.45 −2.22 | 0.37 | 0.03 |
| Ga16 | 6.24 | −0.15 −3.78 −4.96 | 0.37 | 0.04 |

These pairs are much closer than any of their kind in the perfect crystal: Ga–Ga at 2.35 Å.

VASP's levels round the last filled one were these, in eV.

```
 spin component 1
 k-point     1 :       0.2300   -0.2300   -0.2500
  band No.  band energies     occupation
    205       2.9916      1.00000
    206       3.0201      1.00000
    207       3.0844      1.00000
    208       3.1629      1.00000
    209       3.2065      1.00000
    210       4.0197      1.00000
    211       4.4423      0.00000
    212       4.6194      0.00000
    213       4.6894      0.00000
    214       4.7523      0.00000
    215       4.8243      0.00000
    216       5.0433      0.00000
 spin component 2
 k-point     1 :       0.2300   -0.2300   -0.2500
  band No.  band energies     occupation
    204       2.9420      1.00000
    205       3.0142      1.00000
    206       3.0423      1.00000
    207       3.1021      1.00000
    208       3.2266      1.00000
    209       3.2469      1.00000
    210       4.1949      0.00000
    211       4.4771      0.00000
    212       4.6695      0.00000
    213       4.7236      0.00000
    214       4.7705      0.00000
    215       4.8785      0.00000
```

The mean potential at the atoms differs from the perfect cell's so that −0.024 eV is added to each, and the perfect cell's highest filled level, 3.185 eV, is taken away. The shares are from VASP's projections on the atoms.

| Spin | Band | Level (eV) | Filling | Atoms spanned | Largest shares |
|---|---|---|---|---|---|
| up | 210 | 0.81 | 1.00 | 14.4 | Pd19 14%, Ga14 12%, Pd24 11% |
| up | 211 | 1.23 | 0.00 | 20.7 | Pd18 10%, Pd23 9%, Ga15 8% |
| down | 209 | 0.04 | 1.00 | 7.6 | Pd20 31%, Pd24 14%, I38 8% |
| down | 210 | 0.99 | 0.00 | 17.9 | Pd19 12%, Pd20 10%, Pd24 10% |

The defect, or an ion beside it, has given up one or more of the electrons that its nominal charge would keep. The orbital that holds the electron, or part of it, spans 14.4 atoms and lies near the conduction band's edge, so the electron has gone to the band. Another start for this charge left no carrier in a band, and that one counts as the defect's own state. Its cell's energy is 0.61 eV higher than this, so in this functional it is only metastable.

##### Charge −1

VASP printed this energy after each step of the relaxation, in eV, and then these last iterations.

```
   1 F= -.10882663E+04 E0= -.10882663E+04  d E =-.856286E-14
   1 F= -.10889749E+04 E0= -.10889749E+04  d E =-.108897E+04
   2 F= -.10891221E+04 E0= -.10891221E+04  d E =-.108912E+04
   3 F= -.10892201E+04 E0= -.10892201E+04  d E =-.108922E+04
   4 F= -.10892955E+04 E0= -.10892955E+04  d E =-.108930E+04
   5 F= -.10893404E+04 E0= -.10893404E+04  d E =-.108934E+04
   6 F= -.10893723E+04 E0= -.10893723E+04  d E =-.108937E+04
   7 F= -.10893901E+04 E0= -.10893901E+04  d E =-.108939E+04
   8 F= -.10894016E+04 E0= -.10894016E+04  d E =-.108940E+04
   9 F= -.10894163E+04 E0= -.10894163E+04  d E =-.108942E+04
  10 F= -.10894243E+04 E0= -.10894243E+04  d E =-.108942E+04
  11 F= -.10894326E+04 E0= -.10894326E+04  d E =-.108943E+04
  12 F= -.10894503E+04 E0= -.10894503E+04  d E =-.108945E+04
  13 F= -.10894432E+04 E0= -.10894432E+04  d E =-.108944E+04
  14 F= -.10894826E+04 E0= -.10894826E+04  d E =-.108948E+04
  15 F= -.10895047E+04 E0= -.10895047E+04  d E =-.108950E+04
  16 F= -.10895273E+04 E0= -.10895273E+04  d E =-.108953E+04
  17 F= -.10895344E+04 E0= -.10895344E+04  d E =-.108953E+04
  18 F= -.10895579E+04 E0= -.10895579E+04  d E =-.108956E+04
  19 F= -.10895705E+04 E0= -.10895705E+04  d E =-.108957E+04
  20 F= -.10895816E+04 E0= -.10895816E+04  d E =-.108958E+04
  21 F= -.10895929E+04 E0= -.10895929E+04  d E =-.108959E+04
  22 F= -.10895965E+04 E0= -.10895965E+04  d E =-.108960E+04
  23 F= -.10895987E+04 E0= -.10895987E+04  d E =-.108960E+04
   1 F= -.10896001E+04 E0= -.10896001E+04  d E =-.137437E-13

       N       E                     dE             d eps       ncg     rms          rms(c)
...
DAV:   2    -0.108962107677E+04    0.54787E-01   -0.38533E-01   568   0.223E+00    0.973E-01
DAV:   3    -0.108960193054E+04    0.19146E-01   -0.83982E-02   464   0.958E-01    0.577E-01
DAV:   4    -0.108960017487E+04    0.17557E-02   -0.36121E-02   592   0.639E-01    0.310E-01
DAV:   5    -0.108960005191E+04    0.12296E-03   -0.91735E-03   568   0.312E-01    0.186E-01
DAV:   6    -0.108960012343E+04   -0.71527E-04   -0.15558E-03   568   0.116E-01    0.191E-01
DAV:   7    -0.108960009863E+04    0.24804E-04   -0.12144E-04   248   0.442E-02
   1 F= -.10896001E+04 E0= -.10896001E+04  d E =-.137437E-13

  free  energy   TOTEN  =     -1089.60009863 eV
  energy  without entropy=    -1089.60009863  energy(sigma->0) =    -1089.60009863
```

At this charge every ion could keep its nominal one. It started from the perfect crystal's positions, slightly shaken. In 25 steps F fell by 1.33 eV, E0 ended at −1089.6001 eV, and the largest force ended at 0.025 eV/Å. Its electrons are even in number, and this run had no unpaired spins. The relaxation and the second sampling of k took 29 min of wall time on 16 CPU cores.

Its atoms are Li 1 to 8, Ga 9 to 17, Pd 18 to 24 and I 25 to 56. These are the relaxed atoms nearest to the defect, and any others that moved far.

| Atom | From the defect (Å) | Offset x, y, z (Å) | Moved (Å) |
|---|---|---|---|
| Ga17 (the defect's) | 0.00 | 0.00 0.00 0.00 | 0.71 |
| Ga11 | 2.42 | 0.26 1.92 1.44 | 0.64 |
| Ga14 | 2.46 | −1.51 −0.93 −1.71 | 0.32 |
| I56 | 2.74 | 2.38 −1.08 0.81 | 0.43 |
| I31 | 2.87 | −1.87 −1.02 1.91 | 0.62 |
| I39 | 2.89 | 0.86 1.46 −2.34 | 0.32 |
| Pd20 | 3.28 | 0.75 −0.85 3.07 | 0.49 |
| Pd19 | 3.67 | 0.23 −1.16 −3.48 | 0.13 |
| I46 | 3.87 | 0.89 −3.26 −1.87 | 0.24 |
| I49 | 3.94 | −3.34 1.13 −1.76 | 0.14 |
| Li8 | 4.03 | −3.68 1.16 1.16 | 0.14 |
| Li6 | 4.05 | −1.42 3.28 −1.90 | 0.10 |
| I42 | 4.13 | −1.85 3.50 1.17 | 0.52 |
| I36 | 4.30 | 2.52 3.30 1.12 | 0.26 |
| Pd24 | 6.01 | 0.75 −1.47 5.78 | 0.34 |

These pairs are much closer than any of their kind in the perfect crystal: Ga–Ga at 2.42 Å and Ga–Ga at 2.46 Å.

VASP's levels round the last filled one were these, in eV.

```
 k-point     1 :       0.2300   -0.2300   -0.2500
  band No.  band energies     occupation
    205       2.9986      2.00000
    206       3.0097      2.00000
    207       3.1189      2.00000
    208       3.2154      2.00000
    209       3.3132      2.00000
    210       3.4441      2.00000
    211       4.3193      0.00000
    212       4.5321      0.00000
    213       4.6471      0.00000
    214       4.6958      0.00000
    215       4.7959      0.00000
    216       5.0133      0.00000
```

The mean potential at the atoms differs from the perfect cell's so that −0.028 eV is added to each, and the perfect cell's highest filled level, 3.185 eV, is taken away. The shares are from VASP's projections on the atoms.

| Band | Level (eV) | Filling | Atoms spanned | Largest shares |
|---|---|---|---|---|
| 210 | 0.23 | 1.00 | 11.6 | I31 18%, Pd19 11%, Ga14 10% |
| 211 | 1.11 | 0.00 | 23.2 | Pd21 9%, Pd22 8%, Pd23 7% |

VASP's potentials at the atoms were these, in eV.

```
       1 -28.6797       2 -28.5977       3 -28.6606       4 -28.8077       5 -28.7404
       6 -28.6499       7 -28.4727       8 -28.6146       9 -71.6628      10 -71.9221
      11 -71.4067      12 -71.9462      13 -71.9268      14 -71.2764      15 -71.9294
      16 -71.7678      17 -71.1276      18 -81.7232      19 -81.3308      20 -81.1302
      21 -81.7582      22 -81.7567      23 -81.7130      24 -81.3238      25 -97.1082
      26 -97.1529      27 -97.0825      28 -96.9784      29 -97.3753      30 -97.2872
      31 -96.5786      32 -97.2962      33 -97.1766      34 -97.1222      35 -97.1291
      36 -97.0197      37 -97.2441      38 -97.1922      39 -96.5676      40 -97.2742
      41 -97.0646      42 -96.8963      43 -97.1504      44 -97.1309      45 -97.2003
      46 -97.1201      47 -97.3034      48 -97.4991      49 -96.7347      50 -97.1442
      51 -97.1714      52 -97.1465      53 -96.9473      54 -97.2979      55 -97.2612
      56 -97.1536
```

The point-charge model gives +0.103 eV for the images. Beyond 5.99 Å the 28 far atoms' potentials differ from the model's by −0.002 V, with a scatter of 0.065 V. So E_corr = 0.103 − (−1)(−0.002) = +0.101 eV.

E_defect − E_perfect = −1089.6001 − (−1105.9636) = 16.364 eV.

With the second sampling of k the same atoms gave this.

```
   1 F= -.10896675E+04 E0= -.10896675E+04  d E =-.229782E-19
```

There the difference is −1089.6675 − (−1106.0964) = 16.429 eV. The error bar is √(0.065² + 0.065² + 0.001²), which is rounded to 0.09 eV.

Against the pure elements, with E_F = 0, E_f = 16.364 + (0.101) − (−11.032) + (−22.691) + (−1)(2.960) = 1.85 ± 0.09 eV. It becomes 1.85 − (−1.41) + (−0.18) = 3.07 eV when fixed by the rival phases.

##### Charge −1, another start, from the atoms of charge 0

VASP printed this energy after each step of the relaxation, in eV, and then these last iterations.

```
   1 F= -.10891412E+04 E0= -.10891412E+04  d E =-.376173E-16
   1 F= -.10893997E+04 E0= -.10893997E+04  d E =-.108940E+04
   2 F= -.10894402E+04 E0= -.10894402E+04  d E =-.108944E+04
   3 F= -.10894658E+04 E0= -.10894658E+04  d E =-.108947E+04
   4 F= -.10894777E+04 E0= -.10894777E+04  d E =-.108948E+04
   5 F= -.10894937E+04 E0= -.10894937E+04  d E =-.108949E+04
   6 F= -.10895088E+04 E0= -.10895088E+04  d E =-.108951E+04
   7 F= -.10895295E+04 E0= -.10895295E+04  d E =-.108953E+04
   8 F= -.10895392E+04 E0= -.10895392E+04  d E =-.108954E+04
   9 F= -.10895528E+04 E0= -.10895528E+04  d E =-.108955E+04
  10 F= -.10895593E+04 E0= -.10895593E+04  d E =-.108956E+04
  11 F= -.10895636E+04 E0= -.10895636E+04  d E =-.108956E+04
  12 F= -.10895671E+04 E0= -.10895671E+04  d E =-.108957E+04
  13 F= -.10895678E+04 E0= -.10895678E+04  d E =-.108957E+04
  14 F= -.10895701E+04 E0= -.10895701E+04  d E =-.108957E+04
  15 F= -.10895709E+04 E0= -.10895709E+04  d E =-.108957E+04
   1 F= -.10895715E+04 E0= -.10895715E+04  d E =-.637367E-24

       N       E                     dE             d eps       ncg     rms          rms(c)
DAV:   1    -0.108959075855E+04   -0.10896E+04   -0.95668E-01   464   0.199E+00    0.161E+00
DAV:   2    -0.108957692456E+04    0.13834E-01   -0.87563E-02   608   0.981E-01    0.450E-01
DAV:   3    -0.108957176867E+04    0.51559E-02   -0.19598E-02   472   0.365E-01    0.254E-01
DAV:   4    -0.108957143931E+04    0.32936E-03   -0.88697E-03   592   0.248E-01    0.128E-01
DAV:   5    -0.108957146680E+04   -0.27494E-04   -0.18252E-03   496   0.155E-01    0.118E-01
DAV:   6    -0.108957145917E+04    0.76362E-05   -0.18595E-04   248   0.513E-02
   1 F= -.10895715E+04 E0= -.10895715E+04  d E =-.637367E-24

  free  energy   TOTEN  =     -1089.57145917 eV
  energy  without entropy=    -1089.57145917  energy(sigma->0) =    -1089.57145917
```

At this charge every ion could keep its nominal one. It started from an earlier relaxed structure of charge 0, whose atoms had ended in other places. In 17 steps F fell by 0.43 eV, E0 ended at −1089.5715 eV, and the largest force ended at 0.019 eV/Å. Its electrons are even in number, and this run had no unpaired spins. The relaxation and the second sampling of k took 14 min of wall time on 16 CPU cores.

Its atoms are Li 1 to 8, Ga 9 to 17, Pd 18 to 24 and I 25 to 56. These are the relaxed atoms nearest to the defect, and any others that moved far.

| Atom | From the defect (Å) | Offset x, y, z (Å) | Moved (Å) |
|---|---|---|---|
| Ga17 (the defect's) | 0.00 | 0.00 0.00 0.00 | 0.73 |
| Ga14 | 2.42 | −1.91 −0.26 −1.46 | 0.66 |
| Ga11 | 2.48 | 0.93 1.53 1.71 | 0.28 |
| I46 | 2.75 | 1.10 −2.38 −0.84 | 0.45 |
| I39 | 2.86 | 1.10 1.84 −1.89 | 0.56 |
| I31 | 2.87 | −1.47 −0.86 2.31 | 0.31 |
| Pd19 | 3.32 | 0.91 −0.76 −3.10 | 0.52 |
| Pd20 | 3.65 | 1.18 −0.23 3.45 | 0.11 |
| I56 | 3.86 | 3.29 −0.87 1.82 | 0.20 |
| I42 | 3.95 | −1.14 3.36 1.75 | 0.13 |
| Li6 | 4.03 | −1.13 3.68 −1.18 | 0.11 |
| Li8 | 4.05 | −3.27 1.43 1.92 | 0.10 |
| I49 | 4.12 | −3.49 1.84 −1.19 | 0.54 |
| I28 | 4.29 | −3.28 −2.52 −1.15 | 0.25 |
| Ga9 | 5.72 | 3.36 −0.51 4.60 | 0.32 |
| Pd24 | 6.07 | 1.50 −0.79 −5.83 | 0.36 |

These pairs are much closer than any of their kind in the perfect crystal: Ga–Ga at 2.42 Å and Ga–Ga at 2.48 Å.

VASP's levels round the last filled one were these, in eV.

```
 k-point     1 :       0.2300   -0.2300   -0.2500
  band No.  band energies     occupation
    205       2.9817      2.00000
    206       3.0589      2.00000
    207       3.0902      2.00000
    208       3.2341      2.00000
    209       3.3179      2.00000
    210       3.4372      2.00000
    211       4.3096      0.00000
    212       4.5451      0.00000
    213       4.6536      0.00000
    214       4.7122      0.00000
    215       4.7509      0.00000
    216       5.0213      0.00000
```

The mean potential at the atoms differs from the perfect cell's so that −0.030 eV is added to each, and the perfect cell's highest filled level, 3.185 eV, is taken away. The shares are from VASP's projections on the atoms.

| Band | Level (eV) | Filling | Atoms spanned | Largest shares |
|---|---|---|---|---|
| 209 | 0.10 | 1.00 | 7 | Pd19 30%, Pd24 15%, Pd20 12% |
| 210 | 0.22 | 1.00 | 11 | I39 18%, Pd20 13%, Ga11 11% |
| 211 | 1.10 | 0.00 | 22.7 | Pd21 9%, Pd22 9%, Ga12 8% |

VASP's potentials at the atoms were these, in eV.

```
       1 -28.6792       2 -28.7734       3 -28.6719       4 -28.6234       5 -28.4933
       6 -28.6422       7 -28.7110       8 -28.6354       9 -71.7614      10 -71.9064
      11 -71.2928      12 -71.9598      13 -71.9032      14 -71.4081      15 -71.9309
      16 -71.6725      17 -71.1553      18 -81.7007      19 -81.1243      20 -81.3147
      21 -81.7580      22 -81.7461      23 -81.7228      24 -81.3155      25 -97.1123
      26 -97.1685      27 -97.1512      28 -97.0063      29 -97.1793      30 -97.2793
      31 -96.5500      32 -97.2627      33 -97.1505      34 -97.1271      35 -97.0744
      36 -96.9931      37 -97.2449      38 -97.3766      39 -96.6298      40 -97.3014
      41 -97.1318      42 -96.7450      43 -97.1620      44 -97.1347      45 -97.2445
      46 -97.1394      47 -97.3277      48 -96.9839      49 -96.8998      50 -97.0757
      51 -97.1430      52 -97.1387      53 -97.4571      54 -97.2072      55 -97.2506
      56 -97.1187
```

The point-charge model gives +0.103 eV for the images. Beyond 5.99 Å the 28 far atoms' potentials differ from the model's by −0.007 V, with a scatter of 0.063 V. So E_corr = 0.103 − (−1)(−0.007) = +0.096 eV.

E_defect − E_perfect = −1089.5715 − (−1105.9636) = 16.392 eV.

With the second sampling of k the same atoms gave this.

```
   1 F= -.10896429E+04 E0= -.10896429E+04  d E =-.109736E-24
```

There the difference is −1089.6429 − (−1106.0964) = 16.454 eV. The error bar is √(0.061² + 0.063² + 0.001²), which is rounded to 0.09 eV.

Against the pure elements, with E_F = 0, E_f = 16.392 + (0.096) − (−11.032) + (−22.691) + (−1)(2.960) = 1.87 ± 0.09 eV. It becomes 1.87 − (−1.41) + (−0.18) = 3.10 eV when fixed by the rival phases. The first start shown for this charge has a formation energy lower by 0.024 eV, and that one counts.

##### Its transition levels

Its lowest states cross where E_F = (1.85 − (−0.50))/2 = 1.17 eV, from +1 to −1.

#### The Pd vacancy, on site Pd1

##### Charge 0, started with one Ga oxidised by two

VASP printed this energy after each step of the relaxation, in eV, and then these last iterations.

```
   1 F= -.10760424E+04 E0= -.10760424E+04  d E =-.838730E-11
   1 F= -.10808807E+04 E0= -.10808807E+04  d E =-.108088E+04
   2 F= -.10822474E+04 E0= -.10822474E+04  d E =-.108225E+04
   3 F= -.10828064E+04 E0= -.10828064E+04  d E =-.108281E+04
   4 F= -.10829523E+04 E0= -.10829523E+04  d E =-.108295E+04
   5 F= -.10830146E+04 E0= -.10830146E+04  d E =-.108301E+04
   6 F= -.10830527E+04 E0= -.10830527E+04  d E =-.108305E+04
   7 F= -.10830687E+04 E0= -.10830687E+04  d E =-.108307E+04
   8 F= -.10830780E+04 E0= -.10830780E+04  d E =-.108308E+04
   9 F= -.10830839E+04 E0= -.10830839E+04  d E =-.108308E+04
  10 F= -.10830878E+04 E0= -.10830878E+04  d E =-.108309E+04
  11 F= -.10830905E+04 E0= -.10830905E+04  d E =-.108309E+04
  12 F= -.10830923E+04 E0= -.10830923E+04  d E =-.108309E+04
  13 F= -.10830933E+04 E0= -.10830933E+04  d E =-.108309E+04
  14 F= -.10830939E+04 E0= -.10830939E+04  d E =-.108309E+04
   1 F= -.10830944E+04 E0= -.10830944E+04  d E =-.269783E-15

       N       E                     dE             d eps       ncg     rms          rms(c)
DAV:   1    -0.108312141222E+04   -0.10831E+04   -0.15058E+00   440   0.241E+00    0.203E+00
DAV:   2    -0.108310216388E+04    0.19248E-01   -0.12481E-01   552   0.106E+00    0.547E-01
DAV:   3    -0.108309459782E+04    0.75661E-02   -0.28921E-02   464   0.414E-01    0.302E-01
DAV:   4    -0.108309427451E+04    0.32330E-03   -0.12713E-02   536   0.280E-01    0.137E-01
DAV:   5    -0.108309440044E+04   -0.12593E-03   -0.22575E-03   536   0.187E-01    0.165E-01
DAV:   6    -0.108309437870E+04    0.21743E-04   -0.20669E-04   256   0.599E-02
   1 F= -.10830944E+04 E0= -.10830944E+04  d E =-.269783E-15

  free  energy   TOTEN  =     -1083.09437870 eV
  energy  without entropy=    -1083.09437870  energy(sigma->0) =    -1083.09437870
```

It has 2 holes more than the nominal charges would give. It started from the atoms of charge −2, with that cation's neighbours drawn in. In 16 steps F fell by 7.05 eV, E0 ended at −1083.0944 eV, and the largest force ended at 0.023 eV/Å. Its electrons are even in number, and this run had no unpaired spins. The relaxation and the second sampling of k took 17 min of wall time on 16 CPU cores.

Its atoms are Li 1 to 8, Ga 9 to 16, Pd 17 to 23 and I 24 to 55. These are the relaxed atoms nearest to the defect, and any others that moved far.

| Atom | From the defect (Å) | Offset x, y, z (Å) | Moved (Å) |
|---|---|---|---|
| I30 | 2.30 | −1.84 −0.48 1.30 | 0.42 |
| I38 | 2.36 | 0.50 1.87 −1.34 | 0.40 |
| Ga11 | 2.51 | 0.45 2.06 1.36 | 0.22 |
| Ga14 | 2.53 | −2.05 −0.42 −1.41 | 0.20 |
| Pd19 | 2.85 | 0.51 0.08 2.80 | 0.22 |
| Pd18 | 2.86 | −0.05 −0.49 −2.81 | 0.22 |
| I55 | 2.98 | 2.61 −0.51 1.32 | 0.08 |
| I45 | 3.00 | 0.58 −2.61 −1.35 | 0.06 |
| I41 | 4.30 | −1.68 3.66 1.50 | 0.07 |
| I48 | 4.31 | −3.65 1.70 −1.52 | 0.06 |
| Li8 | 4.54 | −3.95 1.70 1.46 | 0.05 |
| Li6 | 4.57 | −1.67 3.99 −1.47 | 0.06 |
| I27 | 4.72 | −3.75 −2.41 −1.57 | 0.16 |
| I35 | 4.74 | 2.42 3.77 1.55 | 0.16 |

VASP's levels round the last filled one were these, in eV.

```
 k-point     1 :       0.2300   -0.2300   -0.2500
  band No.  band energies     occupation
    198       2.7130      2.00000
    199       2.7848      2.00000
    200       2.8326      2.00000
    201       2.8763      2.00000
    202       2.8994      2.00000
    203       3.0226      2.00000
    204       4.1325      0.00000
    205       4.3386      0.00000
    206       4.4776      0.00000
    207       4.5458      0.00000
    208       4.6033      0.00000
    209       4.6573      0.00000
```

The mean potential at the atoms differs from the perfect cell's so that +0.138 eV is added to each, and the perfect cell's highest filled level, 3.185 eV, is taken away. The shares are from VASP's projections on the atoms.

| Band | Level (eV) | Filling | Atoms spanned | Largest shares |
|---|---|---|---|---|
| 203 | −0.02 | 1.00 | 22.4 | Pd20 10%, Pd22 7%, Pd21 7% |
| 204 | 1.09 | 0.00 | 27 | Pd19 8%, Pd18 6%, Pd23 6% |

E_defect − E_perfect = −1083.0944 − (−1105.9636) = 22.869 eV.

With the second sampling of k the same atoms gave this.

```
   1 F= -.10831999E+04 E0= -.10831999E+04  d E =-.879011E-11
```

There the difference is −1083.1999 − (−1106.0964) = 22.897 eV. The error bar is √(0.027² + 0.000²), which is rounded to 0.03 eV.

Against the pure elements, with E_F = 0, E_f = 22.869 + (−22.691) = 0.18 ± 0.03 eV. It becomes 0.18 + (−0.18) = 0.00 eV when fixed by the rival phases.

Another start ended at nearly the same energy, in 15 min of wall time on 16 CPU cores.

```
1 F= -.10830942E+04 E0= -.10830942E+04  d E =-.342175E-14  mag=    -0.0000
```

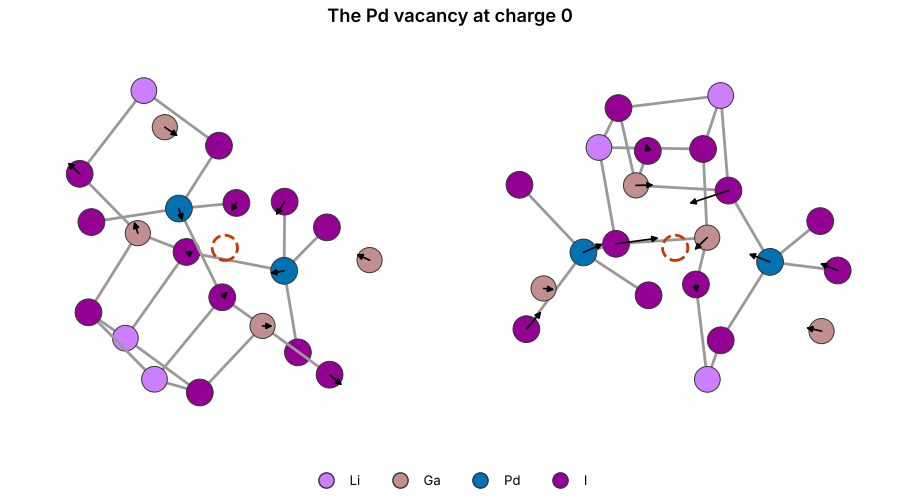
The relaxed atoms within 5.1 Å of the Pd vacancy at charge 0, in two views. The dashed ring is the site that was emptied. An arrow starts at an atom's new place and shows the move that brought it there, 3 times enlarged, where that is over 0.1 Å.

##### Charge −1

VASP printed this energy after each step of the relaxation, in eV, and then these last iterations.

```
   1 F= -.10779088E+04 E0= -.10779088E+04  d E =-.670873E-06  mag=     1.0001
   1 F= -.10785212E+04 E0= -.10785212E+04  d E =-.107852E+04  mag=     0.9996
   2 F= -.10788673E+04 E0= -.10788673E+04  d E =-.107887E+04  mag=     0.9981
   3 F= -.10789370E+04 E0= -.10789370E+04  d E =-.107894E+04  mag=     0.9986
   4 F= -.10790056E+04 E0= -.10790056E+04  d E =-.107901E+04  mag=     0.9996
   5 F= -.10790250E+04 E0= -.10790250E+04  d E =-.107903E+04  mag=     0.9997
   6 F= -.10790326E+04 E0= -.10790326E+04  d E =-.107903E+04  mag=     0.9997
   7 F= -.10790352E+04 E0= -.10790352E+04  d E =-.107904E+04  mag=     0.9999
   8 F= -.10790363E+04 E0= -.10790363E+04  d E =-.107904E+04  mag=     1.0001
   1 F= -.10790376E+04 E0= -.10790376E+04  d E =-.831228E-05  mag=     0.9999

       N       E                     dE             d eps       ncg     rms          rms(c)
DAV:   1    -0.107908776095E+04   -0.10791E+04   -0.18869E+00   872   0.285E+00    0.265E+00
DAV:   2    -0.107905252336E+04    0.35238E-01   -0.19989E-01  1144   0.153E+00    0.758E-01
DAV:   3    -0.107903863132E+04    0.13892E-01   -0.48007E-02   888   0.649E-01    0.420E-01
DAV:   4    -0.107903765652E+04    0.97479E-03   -0.23406E-02  1160   0.435E-01    0.218E-01
DAV:   5    -0.107903761236E+04    0.44157E-04   -0.47424E-03  1016   0.259E-01    0.189E-01
DAV:   6    -0.107903756918E+04    0.43182E-04   -0.69255E-04   856   0.899E-02
   1 F= -.10790376E+04 E0= -.10790376E+04  d E =-.831228E-05  mag=     0.9999

  free  energy   TOTEN  =     -1079.03756918 eV
  energy  without entropy=    -1079.03756087  energy(sigma->0) =    -1079.03756503
```

It started from the perfect crystal's positions, with the bonds round one or two ions bent to hold the extra charge, slightly shaken. In 10 steps F fell by 1.13 eV, E0 ended at −1079.0376 eV, and the largest force ended at 0.025 eV/Å. The cell's moment is 1.00 μB. The relaxation and the second sampling of k took 18 min of wall time on 16 CPU cores.

Its atoms are Li 1 to 8, Ga 9 to 16, Pd 17 to 23 and I 24 to 55. These are the relaxed atoms nearest to the defect, and any others that moved far or hold much spin, with the moments that VASP found in their spheres.

| Atom | From the defect (Å) | Offset x, y, z (Å) | Moved (Å) | Moment (μB) |
|---|---|---|---|---|
| I30 | 2.31 | −1.84 −0.50 1.30 | 0.43 | 0.03 |
| I38 | 2.31 | 0.48 1.84 −1.32 | 0.41 | 0.03 |
| Ga14 | 2.55 | −2.07 −0.45 −1.40 | 0.21 | 0.03 |
| Ga11 | 2.55 | 0.45 2.08 1.41 | 0.23 | 0.06 |
| Pd18 | 2.95 | −0.15 −0.56 −2.89 | 0.19 | 0.06 |
| Pd19 | 2.97 | 0.57 0.15 2.91 | 0.20 | 0.08 |
| I55 | 2.98 | 2.59 −0.56 1.37 | 0.07 | 0.00 |
| I45 | 2.99 | 0.56 −2.60 −1.36 | 0.06 | 0.00 |
| I48 | 4.32 | −3.68 1.69 −1.51 | 0.06 | 0.01 |
| I41 | 4.33 | −1.71 3.68 1.51 | 0.07 | 0.01 |
| Li8 | 4.49 | −3.91 1.67 1.45 | 0.08 | 0.00 |
| Li6 | 4.50 | −1.67 3.91 −1.45 | 0.06 | 0.00 |
| I27 | 4.78 | −3.80 −2.45 −1.56 | 0.20 | 0.01 |
| I35 | 4.78 | 2.46 3.79 1.57 | 0.23 | 0.02 |

VASP's levels round the last filled one were these, in eV.

```
 spin component 1
 k-point     1 :       0.2300   -0.2300   -0.2500
  band No.  band energies     occupation
    199       2.7607      1.00000
    200       2.8164      1.00000
    201       2.8665      1.00000
    202       2.8781      1.00000
    203       2.9865      1.00000
    204       3.9617      0.99993
    205       4.2686      0.00000
    206       4.3987      0.00000
    207       4.5058      0.00000
    208       4.5963      0.00000
    209       4.6158      0.00000
    210       4.6895      0.00000
 spin component 2
 k-point     1 :       0.2300   -0.2300   -0.2500
  band No.  band energies     occupation
    198       2.7306      1.00000
    199       2.7795      1.00000
    200       2.8378      1.00000
    201       2.8888      1.00000
    202       2.9059      1.00000
    203       3.0173      1.00000
    204       4.0692      0.00007
    205       4.3175      0.00000
    206       4.4677      0.00000
    207       4.5550      0.00000
    208       4.6263      0.00000
    209       4.6508      0.00000
```

The mean potential at the atoms differs from the perfect cell's so that +0.108 eV is added to each, and the perfect cell's highest filled level, 3.185 eV, is taken away. The shares are from VASP's projections on the atoms.

| Spin | Band | Level (eV) | Filling | Atoms spanned | Largest shares |
|---|---|---|---|---|---|
| up | 204 | 0.88 | 1.00 | 22.1 | Pd19 10%, Pd23 9%, Pd18 7% |
| up | 205 | 1.19 | 0.00 | 26.8 | Pd17 8%, Pd21 7%, Pd22 6% |
| down | 203 | −0.06 | 1.00 | 22.1 | Pd23 10%, I52 8%, Pd20 7% |
| down | 204 | 0.99 | 0.00 | 25.4 | Pd19 9%, Pd23 8%, Pd18 7% |

The defect, or an ion beside it, has given up one or more of the electrons that its nominal charge would keep. The orbital that holds the electron, or part of it, spans 22.1 atoms and lies near the conduction band's edge, so the electron has gone to the band. From this start the defect doesn't localise that carrier, so this isn't counted as a charge state of its own. The carrier is taken as free, which leaves out any weaker binding.

##### Charge −2

VASP printed this energy after each step of the relaxation, in eV, and then these last iterations.

```
   1 F= -.10742757E+04 E0= -.10742757E+04  d E =-.303214E-14
   1 F= -.10747171E+04 E0= -.10747171E+04  d E =-.107472E+04
   2 F= -.10749542E+04 E0= -.10749542E+04  d E =-.107495E+04
   3 F= -.10750270E+04 E0= -.10750270E+04  d E =-.107503E+04
   4 F= -.10750576E+04 E0= -.10750576E+04  d E =-.107506E+04
   5 F= -.10750699E+04 E0= -.10750699E+04  d E =-.107507E+04
   6 F= -.10750851E+04 E0= -.10750851E+04  d E =-.107509E+04
   7 F= -.10751041E+04 E0= -.10751041E+04  d E =-.107510E+04
   8 F= -.10751125E+04 E0= -.10751125E+04  d E =-.107511E+04
   9 F= -.10751231E+04 E0= -.10751231E+04  d E =-.107512E+04
  10 F= -.10751265E+04 E0= -.10751265E+04  d E =-.107513E+04
  11 F= -.10751279E+04 E0= -.10751279E+04  d E =-.107513E+04
  12 F= -.10751289E+04 E0= -.10751289E+04  d E =-.107513E+04
  13 F= -.10751293E+04 E0= -.10751293E+04  d E =-.107513E+04
  14 F= -.10751301E+04 E0= -.10751301E+04  d E =-.107513E+04
   1 F= -.10751304E+04 E0= -.10751304E+04  d E =-.620829E-12

       N       E                     dE             d eps       ncg     rms          rms(c)
DAV:   1    -0.107516141962E+04   -0.10752E+04   -0.11179E+00   448   0.216E+00    0.199E+00
DAV:   2    -0.107513747258E+04    0.23947E-01   -0.13775E-01   552   0.129E+00    0.565E-01
DAV:   3    -0.107513083692E+04    0.66357E-02   -0.29974E-02   456   0.546E-01    0.297E-01
DAV:   4    -0.107513042264E+04    0.41428E-03   -0.12242E-02   568   0.285E-01    0.148E-01
DAV:   5    -0.107513043967E+04   -0.17027E-04   -0.19384E-03   480   0.140E-01    0.114E-01
DAV:   6    -0.107513043167E+04    0.79913E-05   -0.22450E-04   248   0.606E-02
   1 F= -.10751304E+04 E0= -.10751304E+04  d E =-.620829E-12

  free  energy   TOTEN  =     -1075.13043167 eV
  energy  without entropy=    -1075.13043167  energy(sigma->0) =    -1075.13043167
```

At this charge every ion could keep its nominal one. It started from the perfect crystal's positions, slightly shaken. In 16 steps F fell by 0.85 eV, E0 ended at −1075.1304 eV, and the largest force ended at 0.029 eV/Å. Its electrons are even in number, and this run had no unpaired spins. The relaxation and the second sampling of k took 14 min of wall time on 16 CPU cores.

Its atoms are Li 1 to 8, Ga 9 to 16, Pd 17 to 23 and I 24 to 55. These are the relaxed atoms nearest to the defect, and any others that moved far.

| Atom | From the defect (Å) | Offset x, y, z (Å) | Moved (Å) |
|---|---|---|---|
| I38 | 2.30 | 0.45 1.82 −1.32 | 0.43 |
| I30 | 2.31 | −1.87 −0.53 1.23 | 0.47 |
| Ga11 | 2.53 | 0.40 2.06 1.42 | 0.17 |
| Ga14 | 2.60 | −2.13 −0.47 −1.42 | 0.25 |
| I45 | 2.98 | 0.54 −2.58 −1.40 | 0.11 |
| I55 | 2.99 | 2.57 −0.56 1.42 | 0.10 |
| Pd18 | 3.09 | −0.29 −0.64 −3.01 | 0.31 |
| Pd19 | 3.27 | 0.82 0.39 3.14 | 0.50 |
| I48 | 4.37 | −3.72 1.71 −1.52 | 0.09 |
| I41 | 4.38 | −1.78 3.71 1.50 | 0.09 |
| Li8 | 4.44 | −3.87 1.65 1.42 | 0.11 |
| Li6 | 4.44 | −1.67 3.86 −1.41 | 0.12 |
| I35 | 4.81 | 2.47 3.83 1.54 | 0.26 |
| I27 | 4.85 | −3.86 −2.48 −1.59 | 0.28 |
| Pd23 | 6.08 | 0.81 −0.83 5.97 | 0.34 |

VASP's levels round the last filled one were these, in eV.

```
 k-point     1 :       0.2300   -0.2300   -0.2500
  band No.  band energies     occupation
    199       2.7767      2.00000
    200       2.8229      2.00000
    201       2.8720      2.00000
    202       2.9348      2.00000
    203       2.9819      2.00000
    204       3.7034      2.00000
    205       4.2470      0.00000
    206       4.3788      0.00000
    207       4.4926      0.00000
    208       4.5451      0.00000
    209       4.5976      0.00000
    210       4.7979      0.00000
```

The mean potential at the atoms differs from the perfect cell's so that +0.081 eV is added to each, and the perfect cell's highest filled level, 3.185 eV, is taken away. The shares are from VASP's projections on the atoms.

| Band | Level (eV) | Filling | Atoms spanned | Largest shares |
|---|---|---|---|---|
| 204 | 0.60 | 1.00 | 17.1 | Pd19 11%, Pd23 11%, Pd18 9% |
| 205 | 1.14 | 0.00 | 21.9 | Pd21 9%, Pd17 9%, Pd20 7% |

VASP's potentials at the atoms were these, in eV.

```
       1 -28.7107       2 -28.8111       3 -28.7456       4 -28.7883       5 -28.9038
       6 -28.7954       7 -28.8958       8 -28.8008       9 -71.5783      10 -72.0810
      11 -71.5005      12 -72.0460      13 -72.0483      14 -71.8309      15 -72.0701
      16 -71.6523      17 -81.8562      18 -81.6214      19 -81.3842      20 -81.8473
      21 -81.8492      22 -81.8519      23 -81.4363      24 -97.2476      25 -97.2988
      26 -97.1374      27 -97.1388      28 -97.1769      29 -97.3552      30 -97.0510
      31 -97.4269      32 -97.3069      33 -97.2695      34 -97.1553      35 -96.9463
      36 -97.4082      37 -97.0040      38 -97.1136      39 -97.3824      40 -97.0853
      41 -96.9662      42 -97.3026      43 -97.3121      44 -97.4322      45 -97.1271
      46 -97.3926      47 -96.8491      48 -97.0886      49 -97.1737      50 -97.2780
      51 -97.3078      52 -96.8881      53 -97.4502      54 -97.3997      55 -97.0365
```

The point-charge model gives +0.412 eV for the images. Beyond 5.99 Å the 29 far atoms' potentials differ from the model's by +0.071 V, with a scatter of 0.063 V. So E_corr = 0.412 − (−2)(0.071) = +0.554 eV.

E_defect − E_perfect = −1075.1304 − (−1105.9636) = 30.833 eV.

With the second sampling of k the same atoms gave this.

```
   1 F= -.10752730E+04 E0= -.10752730E+04  d E =-.108779E-20
```

There the difference is −1075.2730 − (−1106.0964) = 30.823 eV. The error bar is √(0.010² + 0.125² + 0.000²), which is rounded to 0.13 eV.

Against the pure elements, with E_F = 0, E_f = 30.833 + (0.554) + (−22.691) + (−2)(2.960) = 2.78 ± 0.13 eV. It becomes 2.78 + (−0.18) = 2.59 eV when fixed by the rival phases.

##### Its transition levels

Of these states, that at 0 is lowest for every Fermi level in the gap.

#### The Pd interstitial, from void 8

##### Charge +2

VASP printed this energy after each step of the relaxation, in eV, and then these last iterations.

```
   1 F= -.11351391E+04 E0= -.11351390E+04  d E =-.253762E-03
   1 F= -.11353507E+04 E0= -.11353507E+04  d E =-.113535E+04
   2 F= -.11354312E+04 E0= -.11354312E+04  d E =-.113543E+04
   3 F= -.11354726E+04 E0= -.11354726E+04  d E =-.113547E+04
   4 F= -.11354898E+04 E0= -.11354898E+04  d E =-.113549E+04
   5 F= -.11354976E+04 E0= -.11354976E+04  d E =-.113550E+04
   6 F= -.11355005E+04 E0= -.11355005E+04  d E =-.113550E+04
   7 F= -.11355020E+04 E0= -.11355020E+04  d E =-.113550E+04
   8 F= -.11355034E+04 E0= -.11355034E+04  d E =-.113550E+04
   9 F= -.11355040E+04 E0= -.11355040E+04  d E =-.113550E+04
   1 F= -.11355047E+04 E0= -.11355047E+04  d E =-.841105E-11

       N       E                     dE             d eps       ncg     rms          rms(c)
DAV:   1    -0.113552966813E+04   -0.11355E+04   -0.15183E+00   464   0.259E+00    0.189E+00
DAV:   2    -0.113551107440E+04    0.18594E-01   -0.15381E-01   608   0.149E+00    0.690E-01
DAV:   3    -0.113550571080E+04    0.53636E-02   -0.34197E-02   488   0.797E-01    0.359E-01
DAV:   4    -0.113550464544E+04    0.10654E-02   -0.12434E-02   528   0.457E-01    0.221E-01
DAV:   5    -0.113550459952E+04    0.45915E-04   -0.44020E-03   552   0.197E-01    0.981E-02
DAV:   6    -0.113550466075E+04   -0.61223E-04   -0.98850E-04   456   0.995E-02
   1 F= -.11355047E+04 E0= -.11355047E+04  d E =-.841105E-11

  free  energy   TOTEN  =     -1135.50466075 eV
  energy  without entropy=    -1135.50466075  energy(sigma->0) =    -1135.50466075
```

At this charge every ion could keep its nominal one. It started from PET-MAD's structure, slightly shaken. In 11 steps F fell by 0.37 eV, E0 ended at −1135.5047 eV, and the largest force ended at 0.022 eV/Å. Its electrons are even in number, and this run had no unpaired spins. The relaxation and the second sampling of k took 17 min of wall time on 16 CPU cores.

Its atoms are Li 1 to 8, Ga 9 to 16, Pd 17 to 25 and I 26 to 57. These are the relaxed atoms nearest to the defect, and any others that moved far.

| Atom | From the defect (Å) | Offset x, y, z (Å) | Moved (Å) |
|---|---|---|---|
| Pd25 (the defect's) | 0.00 | 0.00 0.00 0.00 |  |
| Ga11 | 2.41 | 1.81 0.23 1.58 | 0.58 |
| Pd21 | 2.58 | 0.91 −2.31 −0.72 | 0.69 |
| I43 | 2.64 | −0.79 2.25 1.14 | 0.42 |
| I40 | 2.67 | 1.67 0.15 −2.08 | 0.13 |
| I32 | 2.74 | −0.71 −2.25 1.40 | 0.21 |
| I50 | 3.01 | −2.42 −0.08 −1.78 | 0.12 |
| Li6 | 3.15 | −0.61 2.48 −1.85 | 0.33 |
| Li8 | 3.21 | −2.97 0.11 1.21 | 0.31 |
| Ga14 | 3.37 | −0.97 −2.27 −2.30 | 0.50 |
| Pd19 | 3.88 | 1.83 −1.84 2.88 | 0.28 |
| I57 | 4.25 | 3.51 −2.22 0.86 | 0.28 |
| I37 | 4.26 | 3.54 2.05 1.17 | 0.19 |
| Pd18 | 4.45 | 1.28 −2.45 −3.49 | 0.19 |

These pairs are much closer than any of their kind in the perfect crystal: Pd–Pd at 2.58 Å, Li–Pd at 3.15 Å and Li–Pd at 3.21 Å.

VASP's levels round the last filled one were these, in eV.

```
 k-point     1 :       0.2300   -0.2300   -0.2500
  band No.  band energies     occupation
    207       2.9765      2.00000
    208       3.0193      2.00000
    209       3.1221      2.00000
    210       3.1879      2.00000
    211       3.2179      2.00000
    212       3.3280      2.00000
    213       3.5355      0.00000
    214       4.4288      0.00000
    215       4.6323      0.00000
    216       4.7492      0.00000
    217       4.8291      0.00000
    218       4.9136      0.00000
```

The mean potential at the atoms differs from the perfect cell's so that −0.093 eV is added to each, and the perfect cell's highest filled level, 3.185 eV, is taken away. The shares are from VASP's projections on the atoms.

| Band | Level (eV) | Filling | Atoms spanned | Largest shares |
|---|---|---|---|---|
| 212 | 0.05 | 1.00 | 15.7 | Pd20 11%, Pd22 10%, Pd17 10% |
| 213 | 0.26 | 0.00 | 8.6 | Pd25 20%, Pd21 20%, I40 11% |

VASP's potentials at the atoms were these, in eV.

```
       1 -28.4022       2 -28.3393       3 -28.3976       4 -28.4562       5 -28.3984
       6 -28.3814       7 -28.3841       8 -28.4505       9 -71.6768      10 -71.5712
      11 -71.7834      12 -71.5792      13 -71.5864      14 -71.8027      15 -71.6097
      16 -71.7794      17 -81.4486      18 -81.7386      19 -81.7273      20 -81.4368
      21 -81.8424      22 -81.4519      23 -81.4623      24 -81.5944      25 -82.1328
      26 -96.8636      27 -96.8683      28 -96.9504      29 -97.0423      30 -97.3622
      31 -96.9362      32 -97.6606      33 -96.9597      34 -96.8557      35 -96.8763
      36 -96.9233      37 -97.1653      38 -97.0038      39 -97.3217      40 -97.5698
      41 -96.9548      42 -96.9849      43 -96.7743      44 -96.9509      45 -96.8516
      46 -96.9118      47 -97.5907      48 -96.9917      49 -97.4264      50 -97.1999
      51 -96.9688      52 -96.8334      53 -96.8971      54 -97.4707      55 -97.0238
      56 -96.9599      57 -97.1341
```

The point-charge model gives +0.412 eV for the images. Beyond 5.99 Å the 30 far atoms' potentials differ from the model's by −0.060 V, with a scatter of 0.090 V. So E_corr = 0.412 − (+2)(−0.060) = +0.533 eV.

E_defect − E_perfect = −1135.5047 − (−1105.9636) = −29.541 eV.

With the second sampling of k the same atoms gave this.

```
   1 F= -.11355931E+04 E0= -.11355931E+04  d E =-.599682E-15
```

There the difference is −1135.5931 − (−1106.0964) = −29.497 eV. The error bar is √(0.044² + 0.180² + 0.001²), which is rounded to 0.19 eV.

Against the pure elements, with E_F = 0, E_f = −29.541 + (0.533) − (−22.691) + (+2)(2.960) = −0.40 ± 0.19 eV. It becomes −0.40 − (−0.18) = −0.21 eV when fixed by the rival phases.

##### Charge +1

VASP printed this energy after each step of the relaxation, in eV, and then these last iterations.

```
   1 F= -.11315476E+04 E0= -.11315476E+04  d E =-.498811E-17  mag=     1.0000
   1 F= -.11319216E+04 E0= -.11319216E+04  d E =-.113192E+04  mag=     0.9999
   2 F= -.11319891E+04 E0= -.11319891E+04  d E =-.113199E+04  mag=     1.0000
   3 F= -.11320099E+04 E0= -.11320099E+04  d E =-.113201E+04  mag=     1.0000
   4 F= -.11320239E+04 E0= -.11320239E+04  d E =-.113202E+04  mag=     1.0000
   5 F= -.11320290E+04 E0= -.11320290E+04  d E =-.113203E+04  mag=     1.0000
   6 F= -.11320318E+04 E0= -.11320318E+04  d E =-.113203E+04  mag=     1.0000
   7 F= -.11320334E+04 E0= -.11320334E+04  d E =-.113203E+04  mag=     1.0000
   8 F= -.11320339E+04 E0= -.11320339E+04  d E =-.113203E+04  mag=     1.0000
   1 F= -.11320343E+04 E0= -.11320343E+04  d E =-.154955E-17  mag=     1.0000

       N       E                     dE             d eps       ncg     rms          rms(c)
DAV:   1    -0.113205509428E+04   -0.11321E+04   -0.14290E+00   984   0.249E+00    0.187E+00
DAV:   2    -0.113203890490E+04    0.16189E-01   -0.13271E-01  1176   0.115E+00    0.555E-01
DAV:   3    -0.113203454000E+04    0.43649E-02   -0.22814E-02   960   0.474E-01    0.305E-01
DAV:   4    -0.113203427363E+04    0.26637E-03   -0.95997E-03  1264   0.302E-01    0.171E-01
DAV:   5    -0.113203426553E+04    0.80984E-05   -0.20747E-03  1024   0.172E-01    0.117E-01
DAV:   6    -0.113203426998E+04   -0.44522E-05   -0.25876E-04   536   0.625E-02
   1 F= -.11320343E+04 E0= -.11320343E+04  d E =-.154955E-17  mag=     1.0000

  free  energy   TOTEN  =     -1132.03426998 eV
  energy  without entropy=    -1132.03426998  energy(sigma->0) =    -1132.03426998
```

It has 1 electron more than the nominal charges would give. It started from PET-MAD's structure, with the bonds round one or two ions bent to hold the extra charge, slightly shaken. In 10 steps F fell by 0.49 eV, E0 ended at −1132.0343 eV, and the largest force ended at 0.026 eV/Å. The cell's moment is 1.00 μB. The relaxation and the second sampling of k took 20 min of wall time on 16 CPU cores.

Its atoms are Li 1 to 8, Ga 9 to 16, Pd 17 to 25 and I 26 to 57. These are the relaxed atoms nearest to the defect, and any others that moved far or hold much spin, with the moments that VASP found in their spheres.

| Atom | From the defect (Å) | Offset x, y, z (Å) | Moved (Å) | Moment (μB) |
|---|---|---|---|---|
| Pd25 (the defect's) | 0.00 | 0.00 0.00 0.00 |  | 0.24 |
| Ga11 | 2.38 | 1.78 0.19 1.58 | 0.53 | 0.00 |
| Pd21 | 2.61 | 1.06 −2.27 −0.74 | 0.58 | 0.24 |
| I43 | 2.64 | −0.81 2.19 1.24 | 0.50 | 0.01 |
| I40 | 2.72 | 1.76 0.09 −2.08 | 0.11 | 0.12 |
| I32 | 2.83 | −0.64 −2.37 1.39 | 0.18 | 0.11 |
| I50 | 2.95 | −2.35 −0.16 −1.78 | 0.11 | 0.00 |
| Li6 | 3.00 | −0.50 2.36 −1.77 | 0.29 | 0.00 |
| Li8 | 3.10 | −2.83 −0.01 1.26 | 0.26 | 0.00 |
| Ga14 | 3.35 | −0.85 −2.34 −2.25 | 0.44 | −0.01 |
| Pd19 | 3.94 | 1.90 −1.90 2.87 | 0.27 | 0.00 |
| I37 | 4.26 | 3.58 1.97 1.20 | 0.20 | 0.00 |
| I57 | 4.36 | 3.60 −2.29 0.88 | 0.27 | 0.00 |
| I49 | 4.47 | 1.15 0.26 4.32 | 0.10 | 0.00 |

These pairs are much closer than any of their kind in the perfect crystal: Li–Pd at 3.00 Å and Li–Pd at 3.10 Å.

VASP's levels round the last filled one were these, in eV.

```
 spin component 1
 k-point     1 :       0.2300   -0.2300   -0.2500
  band No.  band energies     occupation
    208       3.0794      1.00000
    209       3.1079      1.00000
    210       3.1785      1.00000
    211       3.2044      1.00000
    212       3.2895      1.00000
    213       3.4325      1.00000
    214       4.4212      0.00000
    215       4.6475      0.00000
    216       4.7745      0.00000
    217       4.8305      0.00000
    218       4.9230      0.00000
    219       4.9504      0.00000
 spin component 2
 k-point     1 :       0.2300   -0.2300   -0.2500
  band No.  band energies     occupation
    207       3.0179      1.00000
    208       3.1003      1.00000
    209       3.1255      1.00000
    210       3.1959      1.00000
    211       3.2370      1.00000
    212       3.3071      1.00000
    213       3.8680      0.00000
    214       4.4460      0.00000
    215       4.6783      0.00000
    216       4.8020      0.00000
    217       4.8411      0.00000
    218       4.9339      0.00000
```

The mean potential at the atoms differs from the perfect cell's so that −0.117 eV is added to each, and the perfect cell's highest filled level, 3.185 eV, is taken away. The shares are from VASP's projections on the atoms.

| Spin | Band | Level (eV) | Filling | Atoms spanned | Largest shares |
|---|---|---|---|---|---|
| up | 213 | 0.13 | 1.00 | 10.4 | Pd21 18%, Pd25 18%, I40 10% |
| up | 214 | 1.12 | 0.00 | 28.6 | Pd18 7%, Pd24 7%, Pd19 6% |
| down | 212 | 0.00 | 1.00 | 16.3 | Pd20 11%, Pd23 10%, Pd22 9% |
| down | 213 | 0.57 | 0.00 | 5.7 | Pd25 27%, Pd21 26%, I40 12% |

VASP's potentials at the atoms were these, in eV.

```
       1 -28.4531       2 -28.3720       3 -28.4608       4 -28.4825       5 -28.4528
       6 -28.4133       7 -28.4096       8 -28.4302       9 -71.6620      10 -71.6302
      11 -71.6749      12 -71.6462      13 -71.6342      14 -71.7232      15 -71.6441
      16 -71.7284      17 -81.4667      18 -81.5288      19 -81.6426      20 -81.4669
      21 -81.5484      22 -81.4898      23 -81.4400      24 -81.4912      25 -81.7284
      26 -96.9184      27 -96.8988      28 -96.9726      29 -97.0357      30 -97.2379
      31 -96.9532      32 -97.2981      33 -97.0048      34 -96.8949      35 -96.9294
      36 -96.9253      37 -97.1153      38 -97.0059      39 -97.3107      40 -97.2493
      41 -96.9907      42 -96.9632      43 -96.6627      44 -96.9703      45 -96.8965
      46 -96.9457      47 -97.2836      48 -96.9962      49 -97.4142      50 -97.2056
      51 -96.9724      52 -96.8796      53 -96.9316      54 -97.3812      55 -97.0633
      56 -96.9910      57 -97.0515
```

The point-charge model gives +0.103 eV for the images. Beyond 5.99 Å the 30 far atoms' potentials differ from the model's by −0.100 V, with a scatter of 0.067 V. So E_corr = 0.103 − (+1)(−0.100) = +0.203 eV.

E_defect − E_perfect = −1132.0343 − (−1105.9636) = −26.071 eV.

With the second sampling of k the same atoms gave this.

```
   1 F= -.11321264E+04 E0= -.11321264E+04  d E =-.786319E-13  mag=     1.0000
```

There the difference is −1132.1264 − (−1106.0964) = −26.030 eV. The error bar is √(0.041² + 0.067² + 0.000²), which is rounded to 0.08 eV.

Against the pure elements, with E_F = 0, E_f = −26.071 + (0.203) − (−22.691) + (+1)(2.960) = −0.22 ± 0.08 eV. It becomes −0.22 − (−0.18) = −0.03 eV when fixed by the rival phases.

##### Charge 0

VASP printed this energy after each step of the relaxation, in eV, and then these last iterations.

```
   1 F= -.11274938E+04 E0= -.11274938E+04  d E =-.175720E-22  mag=     0.0001
   1 F= -.11280332E+04 E0= -.11280332E+04  d E =-.112803E+04  mag=    -0.0000
   2 F= -.11281396E+04 E0= -.11281396E+04  d E =-.112814E+04  mag=    -0.0000
   3 F= -.11281702E+04 E0= -.11281702E+04  d E =-.112817E+04  mag=    -0.0000
   4 F= -.11281877E+04 E0= -.11281877E+04  d E =-.112819E+04  mag=    -0.0000
   5 F= -.11281950E+04 E0= -.11281950E+04  d E =-.112820E+04  mag=     0.0000
   6 F= -.11281985E+04 E0= -.11281985E+04  d E =-.112820E+04  mag=    -0.0000
   7 F= -.11282003E+04 E0= -.11282003E+04  d E =-.112820E+04  mag=    -0.0000
   1 F= -.11282014E+04 E0= -.11282014E+04  d E =-.636746E-16  mag=     0.0000

       N       E                     dE             d eps       ncg     rms          rms(c)
...
DAV:   2    -0.112821744197E+04    0.42888E-01   -0.29747E-01  1224   0.186E+00    0.832E-01
DAV:   3    -0.112820290844E+04    0.14534E-01   -0.60576E-02   992   0.727E-01    0.488E-01
DAV:   4    -0.112820161150E+04    0.12969E-02   -0.25475E-02  1200   0.471E-01    0.274E-01
DAV:   5    -0.112820139822E+04    0.21328E-03   -0.67133E-03  1120   0.312E-01    0.187E-01
DAV:   6    -0.112820140488E+04   -0.66611E-05   -0.13289E-03   992   0.126E-01    0.157E-01
DAV:   7    -0.112820137092E+04    0.33962E-04   -0.18807E-04   528   0.556E-02
   1 F= -.11282014E+04 E0= -.11282014E+04  d E =-.636746E-16  mag=     0.0000

  free  energy   TOTEN  =     -1128.20137092 eV
  energy  without entropy=    -1128.20137092  energy(sigma->0) =    -1128.20137092
```

It has 2 electrons more than the nominal charges would give. It started from PET-MAD's structure, with the bonds round one or two ions bent to hold the extra charge, slightly shaken. In 9 steps F fell by 0.71 eV, E0 ended at −1128.2014 eV, and the largest force ended at 0.028 eV/Å. The cell's moment is 0.00 μB. The relaxation and the second sampling of k took 18 min of wall time on 16 CPU cores.

Its atoms are Li 1 to 8, Ga 9 to 16, Pd 17 to 25 and I 26 to 57. These are the relaxed atoms nearest to the defect, and any others that moved far or hold much spin, with the moments that VASP found in their spheres.

| Atom | From the defect (Å) | Offset x, y, z (Å) | Moved (Å) | Moment (μB) |
|---|---|---|---|---|
| Pd25 (the defect's) | 0.00 | 0.00 0.00 0.00 |  | 0.00 |
| Ga11 | 2.35 | 1.77 −0.01 1.55 | 0.40 | 0.00 |
| I43 | 2.60 | −0.82 2.06 1.36 | 0.64 | 0.00 |
| Pd21 | 2.65 | 1.22 −2.27 −0.61 | 0.40 | 0.00 |
| Li6 | 2.77 | −0.30 2.15 −1.73 | 0.25 | 0.00 |
| I50 | 2.85 | −2.24 −0.27 −1.74 | 0.09 | 0.00 |
| I40 | 2.85 | 1.92 −0.07 −2.11 | 0.13 | 0.00 |
| Li8 | 2.91 | −2.56 −0.31 1.36 | 0.20 | 0.00 |
| I32 | 3.08 | −0.55 −2.65 1.47 | 0.16 | 0.00 |
| Ga14 | 3.27 | −0.67 −2.42 −2.08 | 0.28 | 0.00 |
| Pd19 | 4.09 | 1.98 −2.11 2.89 | 0.23 | 0.00 |
| I37 | 4.26 | 3.69 1.74 1.25 | 0.15 | 0.00 |
| I49 | 4.52 | 1.26 0.07 4.33 | 0.09 | 0.00 |
| I57 | 4.59 | 3.75 −2.48 0.94 | 0.24 | 0.00 |

These pairs are much closer than any of their kind in the perfect crystal: Li–Pd at 2.77 Å and Li–Pd at 2.91 Å.

VASP's levels round the last filled one were these, in eV. The second spin's were the same.

```
 spin component 1
 k-point     1 :       0.2300   -0.2300   -0.2500
  band No.  band energies     occupation
    208       3.1144      1.00000
    209       3.1437      1.00000
    210       3.1900      1.00000
    211       3.2660      1.00000
    212       3.3070      1.00000
    213       3.7622      1.00000
    214       4.4452      0.00000
    215       4.6972      0.00000
    216       4.7947      0.00000
    217       4.8356      0.00000
    218       4.8862      0.00000
    219       4.9415      0.00000
```

The mean potential at the atoms differs from the perfect cell's so that −0.135 eV is added to each, and the perfect cell's highest filled level, 3.185 eV, is taken away. The shares are from VASP's projections on the atoms.

| Band | Level (eV) | Filling | Atoms spanned | Largest shares |
|---|---|---|---|---|
| 213 | 0.44 | 1.00 | 5.6 | Pd25 30%, Pd21 24%, I40 13% |
| 214 | 1.12 | 0.00 | 27.4 | Pd22 8%, Pd20 7%, Pd18 6% |

E_defect − E_perfect = −1128.2014 − (−1105.9636) = −22.238 eV.

With the second sampling of k the same atoms gave this.

```
   1 F= -.11283031E+04 E0= -.11283031E+04  d E =-.937790E-25  mag=     0.0000
```

There the difference is −1128.3031 − (−1106.0964) = −22.207 eV. The error bar is √(0.031² + 0.001²), which is rounded to 0.03 eV.

Against the pure elements, with E_F = 0, E_f = −22.238 − (−22.691) = 0.45 ± 0.03 eV. It becomes 0.45 − (−0.18) = 0.64 eV when fixed by the rival phases.

##### Its transition levels

Its lowest states cross where E_F = (−0.22 − (−0.40))/1 = 0.18 eV, from +2 to +1 and E_F = (0.45 − (−0.22))/1 = 0.67 eV, from +1 to 0.

#### The Pd-on-Li antisite, on site Li1

##### Charge +1

VASP printed this energy after each step of the relaxation, in eV, and then these last iterations.

```
   1 F= -.11266624E+04 E0= -.11266546E+04  d E =-.156012E-01
   1 F= -.11268695E+04 E0= -.11268642E+04  d E =-.112687E+04
   2 F= -.11270540E+04 E0= -.11270540E+04  d E =-.112705E+04
   3 F= -.11271445E+04 E0= -.11271445E+04  d E =-.112714E+04
   4 F= -.11272095E+04 E0= -.11272095E+04  d E =-.112721E+04
   5 F= -.11272495E+04 E0= -.11272495E+04  d E =-.112725E+04
   6 F= -.11272615E+04 E0= -.11272615E+04  d E =-.112726E+04
   7 F= -.11272649E+04 E0= -.11272649E+04  d E =-.112726E+04
   8 F= -.11272665E+04 E0= -.11272665E+04  d E =-.112727E+04
   9 F= -.11272674E+04 E0= -.11272674E+04  d E =-.112727E+04
   1 F= -.11272678E+04 E0= -.11272678E+04  d E =-.190590E-14

       N       E                     dE             d eps       ncg     rms          rms(c)
...
DAV:   2    -0.112728603432E+04    0.41696E-01   -0.34747E-01   592   0.188E+00    0.850E-01
DAV:   3    -0.112726953576E+04    0.16499E-01   -0.67298E-02   504   0.784E-01    0.519E-01
DAV:   4    -0.112726807662E+04    0.14591E-02   -0.30330E-02   560   0.542E-01    0.294E-01
DAV:   5    -0.112726783316E+04    0.24346E-03   -0.90579E-03   552   0.331E-01    0.185E-01
DAV:   6    -0.112726787929E+04   -0.46129E-04   -0.14015E-03   520   0.110E-01    0.193E-01
DAV:   7    -0.112726782857E+04    0.50718E-04   -0.23251E-04   248   0.634E-02
   1 F= -.11272678E+04 E0= -.11272678E+04  d E =-.190590E-14

  free  energy   TOTEN  =     -1127.26782857 eV
  energy  without entropy=    -1127.26782857  energy(sigma->0) =    -1127.26782857
```

At this charge every ion could keep its nominal one. It started from the perfect crystal's positions, slightly shaken. In 11 steps F fell by 0.61 eV, E0 ended at −1127.2678 eV, and the largest force ended at 0.030 eV/Å. Its electrons are even in number, and this run had no unpaired spins. The relaxation and the second sampling of k took 19 min of wall time on 16 CPU cores.

Its atoms are Li 1 to 7, Ga 8 to 15, Pd 16 to 24 and I 25 to 56. These are the relaxed atoms nearest to the defect, and any others that moved far.

| Atom | From the defect (Å) | Offset x, y, z (Å) | Moved (Å) |
|---|---|---|---|
| Pd20 (the defect's) | 0.00 | 0.00 0.00 0.00 | 0.13 |
| I29 | 2.67 | −1.79 1.97 0.25 | 0.22 |
| I37 | 2.67 | 1.80 1.97 −0.23 | 0.23 |
| I51 | 2.72 | 1.93 −1.91 0.00 | 0.35 |
| I41 | 2.72 | −1.94 −1.91 0.01 | 0.34 |
| I50 | 3.28 | −0.30 −0.25 −3.25 | 0.27 |
| I44 | 3.31 | 0.33 −0.26 3.28 | 0.28 |
| Ga8 | 4.13 | −1.94 1.78 −3.18 | 0.19 |
| Ga9 | 4.15 | 1.96 1.77 3.20 | 0.19 |
| Ga11 | 4.24 | 4.21 −0.46 0.01 | 0.02 |
| Ga15 | 4.25 | −4.23 −0.45 −0.01 | 0.03 |
| Pd24 | 4.35 | −3.79 1.55 −1.47 | 0.17 |
| Pd22 | 4.36 | 3.81 1.53 1.48 | 0.16 |
| Li6 | 4.53 | −2.26 −2.43 −3.09 | 0.10 |

VASP's levels round the last filled one were these, in eV.

```
 k-point     1 :       0.2300   -0.2300   -0.2500
  band No.  band energies     occupation
    207       3.0385      2.00000
    208       3.0597      2.00000
    209       3.1045      2.00000
    210       3.1375      2.00000
    211       3.2130      2.00000
    212       3.3657      2.00000
    213       4.0212      0.00000
    214       4.3495      0.00000
    215       4.6341      0.00000
    216       4.6873      0.00000
    217       4.8289      0.00000
    218       4.8431      0.00000
```

The mean potential at the atoms differs from the perfect cell's so that −0.044 eV is added to each, and the perfect cell's highest filled level, 3.185 eV, is taken away. The shares are from VASP's projections on the atoms.

| Band | Level (eV) | Filling | Atoms spanned | Largest shares |
|---|---|---|---|---|
| 212 | 0.14 | 1.00 | 5.1 | Pd20 41%, I44 12%, I50 11% |
| 213 | 0.79 | 0.00 | 4.3 | Pd20 44%, I29 10%, I37 10% |

VASP's potentials at the atoms were these, in eV.

```
       1 -28.6783       2 -28.4186       3 -28.4320       4 -28.5143       5 -28.5139
       6 -28.5201       7 -28.4590       8 -71.6990       9 -71.6953      10 -71.7167
      11 -71.8353      12 -71.7246      13 -71.7205      14 -71.7120      15 -71.8337
      16 -81.5948      17 -81.6046      18 -81.5970      19 -81.5831      20 -81.5140
      21 -81.5952      22 -81.6091      23 -81.5848      24 -81.5843      25 -97.1014
      26 -96.9347      27 -96.9828      28 -96.9637      29 -97.7523      30 -97.1284
      31 -97.0770      32 -97.1020      33 -96.9616      34 -96.9884      35 -97.0861
      36 -96.9603      37 -97.7560      38 -97.1647      39 -97.0932      40 -97.0555
      41 -97.5550      42 -96.9638      43 -96.9611      44 -96.8532      45 -97.1296
      46 -97.0131      47 -97.1888      48 -97.0527      49 -96.9407      50 -96.8820
      51 -97.5572      52 -96.9800      53 -97.1258      54 -97.0413      55 -97.0185
      56 -97.1912
```

The point-charge model gives +0.103 eV for the images. Beyond 5.99 Å the 31 far atoms' potentials differ from the model's by −0.038 V, with a scatter of 0.062 V. So E_corr = 0.103 − (+1)(−0.038) = +0.141 eV.

E_defect − E_perfect = −1127.2678 − (−1105.9636) = −21.304 eV.

With the second sampling of k the same atoms gave this.

```
   1 F= -.11273743E+04 E0= -.11273743E+04  d E =-.127923E-16
```

There the difference is −1127.3744 − (−1106.0964) = −21.278 eV. The error bar is √(0.026² + 0.062² + 0.001²), which is rounded to 0.07 eV.

Against the pure elements, with E_F = 0, E_f = −21.304 + (0.141) + (−2.320) − (−22.691) + (+1)(2.960) = 2.17 ± 0.07 eV. It becomes 2.17 + (−2.38) − (−0.18) = −0.03 eV when fixed by the rival phases.

##### Charge 0

VASP printed this energy after each step of the relaxation, in eV, and then these last iterations.

```
   1 F= -.11231793E+04 E0= -.11231793E+04  d E =-.285811E-16  mag=     1.0000
   1 F= -.11232967E+04 E0= -.11232967E+04  d E =-.112330E+04  mag=     0.9999
   2 F= -.11233426E+04 E0= -.11233426E+04  d E =-.112334E+04  mag=     1.0001
   3 F= -.11233534E+04 E0= -.11233534E+04  d E =-.112335E+04  mag=     1.0000
   4 F= -.11233574E+04 E0= -.11233574E+04  d E =-.112336E+04  mag=     1.0001
   5 F= -.11233586E+04 E0= -.11233586E+04  d E =-.112336E+04  mag=     1.0000
   1 F= -.11233592E+04 E0= -.11233592E+04  d E =-.855543E-21  mag=     1.0000

       N       E                     dE             d eps       ncg     rms          rms(c)
...
DAV:   2    -0.112337874796E+04    0.37759E-01   -0.30532E-01  1136   0.178E+00    0.853E-01
DAV:   3    -0.112336240881E+04    0.16339E-01   -0.56139E-02   984   0.748E-01    0.598E-01
DAV:   4    -0.112335993788E+04    0.24709E-02   -0.32330E-02  1264   0.544E-01    0.317E-01
DAV:   5    -0.112335935843E+04    0.57945E-03   -0.10426E-02  1072   0.385E-01    0.199E-01
DAV:   6    -0.112335931795E+04    0.40479E-04   -0.23788E-03  1256   0.165E-01    0.196E-01
DAV:   7    -0.112335923716E+04    0.80788E-04   -0.21984E-04   560   0.620E-02
   1 F= -.11233592E+04 E0= -.11233592E+04  d E =-.855543E-21  mag=     1.0000

  free  energy   TOTEN  =     -1123.35923716 eV
  energy  without entropy=    -1123.35923716  energy(sigma->0) =    -1123.35923716
```

It has 1 electron more than the nominal charges would give. It started from PET-MAD's structure, with the bonds round one or two ions bent to hold the extra charge, slightly shaken. In 7 steps F fell by 0.18 eV, E0 ended at −1123.3592 eV, and the largest force ended at 0.031 eV/Å. The cell's moment is 1.00 μB. The relaxation and the second sampling of k took 14 min of wall time on 16 CPU cores.

Its atoms are Li 1 to 7, Ga 8 to 15, Pd 16 to 24 and I 25 to 56. These are the relaxed atoms nearest to the defect, and any others that moved far or hold much spin, with the moments that VASP found in their spheres.

| Atom | From the defect (Å) | Offset x, y, z (Å) | Moved (Å) | Moment (μB) |
|---|---|---|---|---|
| Pd20 (the defect's) | 0.00 | 0.00 0.00 0.00 | 0.11 | 0.58 |
| I29 | 2.78 | −1.87 2.04 0.23 | 0.12 | 0.07 |
| I37 | 2.78 | 1.87 2.05 −0.16 | 0.13 | 0.07 |
| I51 | 2.85 | 2.04 −1.98 0.06 | 0.20 | 0.06 |
| I41 | 2.87 | −2.07 −1.98 0.02 | 0.18 | 0.06 |
| I50 | 3.17 | −0.32 −0.23 −3.14 | 0.19 | 0.00 |
| I44 | 3.25 | 0.32 −0.22 3.22 | 0.20 | 0.00 |
| Ga8 | 4.05 | −1.97 1.80 −3.04 | 0.09 | 0.00 |
| Ga9 | 4.11 | 1.97 1.80 3.12 | 0.08 | 0.00 |
| Ga11 | 4.22 | 4.19 −0.45 0.04 | 0.03 | 0.00 |
| Ga15 | 4.24 | −4.21 −0.44 0.03 | 0.03 | 0.00 |
| Pd24 | 4.43 | −3.89 1.55 −1.46 | 0.07 | 0.01 |
| Pd22 | 4.45 | 3.89 1.54 1.53 | 0.07 | 0.01 |
| Li6 | 4.47 | −2.30 −2.40 −2.99 | 0.03 | 0.00 |

VASP's levels round the last filled one were these, in eV.

```
 spin component 1
 k-point     1 :       0.2300   -0.2300   -0.2500
  band No.  band energies     occupation
    208       3.0751      1.00000
    209       3.1105      1.00000
    210       3.1562      1.00000
    211       3.2381      1.00000
    212       3.6672      1.00000
    213       3.7767      1.00000
    214       4.3694      0.00000
    215       4.6345      0.00000
    216       4.6782      0.00000
    217       4.8165      0.00000
    218       4.8327      0.00000
    219       4.8746      0.00000
 spin component 2
 k-point     1 :       0.2300   -0.2300   -0.2500
  band No.  band energies     occupation
    207       3.0611      1.00000
    208       3.1055      1.00000
    209       3.1313      1.00000
    210       3.2087      1.00000
    211       3.2719      1.00000
    212       3.9376      1.00000
    213       4.3748      0.00000
    214       4.5870      0.00000
    215       4.6485      0.00000
    216       4.7547      0.00000
    217       4.8245      0.00000
    218       4.8378      0.00000
```

The mean potential at the atoms differs from the perfect cell's so that −0.058 eV is added to each, and the perfect cell's highest filled level, 3.185 eV, is taken away. The shares are from VASP's projections on the atoms.

| Spin | Band | Level (eV) | Filling | Atoms spanned | Largest shares |
|---|---|---|---|---|---|
| up | 212 | 0.42 | 1.00 | 2.6 | Pd20 60%, I44 10%, I50 10% |
| up | 213 | 0.53 | 1.00 | 4.5 | Pd20 43%, I29 11%, I37 11% |
| up | 214 | 1.13 | 0.00 | 31.1 | Pd17 6%, Pd16 5%, Pd21 5% |
| down | 212 | 0.69 | 1.00 | 2.1 | Pd20 68%, I50 9%, I44 8% |
| down | 213 | 1.13 | 0.00 | 31.5 | Pd21 6%, Pd17 5%, Pd18 5% |

E_defect − E_perfect = −1123.3592 − (−1105.9636) = −17.396 eV.

With the second sampling of k the same atoms gave this.

```
   1 F= -.11234761E+04 E0= -.11234761E+04  d E =-.587591E-12  mag=     1.0000
```

There the difference is −1123.4761 − (−1106.0964) = −17.380 eV. The error bar is √(0.016² + 0.001²), which is rounded to 0.02 eV.

Against the pure elements, with E_F = 0, E_f = −17.396 + (−2.320) − (−22.691) = 2.97 ± 0.02 eV. It becomes 2.97 + (−2.38) − (−0.18) = 0.78 eV when fixed by the rival phases.

##### Charge −1

VASP printed this energy after each step of the relaxation, in eV, and then these last iterations.

```
   1 F= -.11182689E+04 E0= -.11182685E+04  d E =-.909435E-03  mag=     0.0280
   1 F= -.11188700E+04 E0= -.11188692E+04  d E =-.111887E+04  mag=     0.0492
   2 F= -.11189629E+04 E0= -.11189620E+04  d E =-.111896E+04  mag=     0.0568
   3 F= -.11189964E+04 E0= -.11189955E+04  d E =-.111900E+04  mag=     0.0565
   4 F= -.11189542E+04 E0= -.11189536E+04  d E =-.111895E+04  mag=     0.0352
   5 F= -.11190157E+04 E0= -.11190149E+04  d E =-.111902E+04  mag=     0.0522
   6 F= -.11190293E+04 E0= -.11190286E+04  d E =-.111903E+04  mag=     0.0383
   7 F= -.11190306E+04 E0= -.11190301E+04  d E =-.111903E+04  mag=     0.0255
   8 F= -.11190314E+04 E0= -.11190310E+04  d E =-.111903E+04  mag=     0.0253
   9 F= -.11190354E+04 E0= -.11190348E+04  d E =-.111904E+04  mag=     0.0300
  10 F= -.11190390E+04 E0= -.11190384E+04  d E =-.111904E+04  mag=     0.0354
  11 F= -.11190411E+04 E0= -.11190405E+04  d E =-.111904E+04  mag=     0.0349
  12 F= -.11190437E+04 E0= -.11190432E+04  d E =-.111904E+04  mag=     0.0313
  13 F= -.11190425E+04 E0= -.11190420E+04  d E =-.111904E+04  mag=     0.0310
  14 F= -.11190442E+04 E0= -.11190436E+04  d E =-.111904E+04  mag=     0.0317
  15 F= -.11190436E+04 E0= -.11190430E+04  d E =-.111904E+04  mag=     0.0352
  16 F= -.11190446E+04 E0= -.11190440E+04  d E =-.111904E+04  mag=     0.0330
  17 F= -.11190446E+04 E0= -.11190441E+04  d E =-.111904E+04  mag=     0.0306
   1 F= -.11190451E+04 E0= -.11190445E+04  d E =-.112956E-02  mag=     0.0317

       N       E                     dE             d eps       ncg     rms          rms(c)
DAV:   1    -0.111904507285E+04   -0.11190E+04   -0.13362E-04   456   0.344E-02    0.173E-02
DAV:   2    -0.111904507456E+04   -0.17066E-05   -0.24216E-05   456   0.172E-02    0.166E-02
DAV:   3    -0.111904507497E+04   -0.41325E-06   -0.80847E-06   456   0.104E-02
   1 F= -.11190451E+04 E0= -.11190445E+04  d E =-.112956E-02  mag=     0.0317

  free  energy   TOTEN  =     -1119.04507497 eV
  energy  without entropy=    -1119.04394541  energy(sigma->0) =    -1119.04451019
```

It started from the perfect crystal's positions, with the bonds round one or two ions bent to hold the extra charge, slightly shaken. In 19 steps F fell by 0.78 eV, E0 ended at −1119.0445 eV, and the largest force ended at 0.027 eV/Å. The cell's moment is 0.03 μB. The relaxation and the second sampling of k took 57 min of wall time on 16 CPU cores.

Its atoms are Li 1 to 7, Ga 8 to 15, Pd 16 to 24 and I 25 to 56. These are the relaxed atoms nearest to the defect, and any others that moved far or hold much spin, with the moments that VASP found in their spheres.

| Atom | From the defect (Å) | Offset x, y, z (Å) | Moved (Å) | Moment (μB) |
|---|---|---|---|---|
| Pd20 (the defect's) | 0.00 | 0.00 0.00 0.00 | 0.09 | 0.55 |
| I37 | 2.76 | 1.84 2.05 −0.17 | 0.16 | 0.06 |
| I29 | 2.78 | −1.86 2.05 0.23 | 0.15 | 0.06 |
| I51 | 2.86 | 2.03 −2.01 0.07 | 0.18 | 0.05 |
| I41 | 2.86 | −2.05 −2.00 0.01 | 0.18 | 0.05 |
| I50 | 3.17 | −0.29 −0.23 −3.14 | 0.20 | −0.01 |
| I44 | 3.25 | 0.29 −0.22 3.23 | 0.21 | −0.01 |
| Ga8 | 4.03 | −1.93 1.81 −3.04 | 0.10 | −0.02 |
| Ga9 | 4.10 | 1.94 1.81 3.12 | 0.10 | −0.01 |
| Ga11 | 4.21 | 4.19 −0.45 0.04 | 0.05 | −0.02 |
| Ga15 | 4.23 | −4.20 −0.45 0.03 | 0.06 | −0.02 |
| Pd24 | 4.39 | −3.85 1.52 −1.47 | 0.13 | −0.03 |
| Pd22 | 4.40 | 3.84 1.52 1.53 | 0.12 | −0.03 |
| Li6 | 4.46 | −2.30 −2.38 −2.99 | 0.03 | 0.00 |

VASP's levels round the last filled one were these, in eV.

```
 spin component 1
 k-point     1 :       0.2300   -0.2300   -0.2500
  band No.  band energies     occupation
    208       3.0903      1.00000
    209       3.1288      1.00000
    210       3.1572      1.00000
    211       3.2320      1.00000
    212       3.7023      1.00000
    213       3.8231      1.00000
    214       4.3177      0.01596
    215       4.6404      0.00000
    216       4.6418      0.00000
    217       4.8388      0.00000
    218       4.8614      0.00000
    219       4.8932      0.00000
 spin component 2
 k-point     1 :       0.2300   -0.2300   -0.2500
  band No.  band energies     occupation
    208       3.0865      1.00000
    209       3.1354      1.00000
    210       3.1882      1.00000
    211       3.2383      1.00000
    212       3.9360      1.00000
    213       4.2570      0.98404
    214       4.5297      0.00000
    215       4.5939      0.00000
    216       4.7478      0.00000
    217       4.8045      0.00000
    218       4.8345      0.00000
    219       4.8629      0.00000
```

The mean potential at the atoms differs from the perfect cell's so that −0.090 eV is added to each, and the perfect cell's highest filled level, 3.185 eV, is taken away. The shares are from VASP's projections on the atoms.

| Spin | Band | Level (eV) | Filling | Atoms spanned | Largest shares |
|---|---|---|---|---|---|
| up | 212 | 0.43 | 1.00 | 2.5 | Pd20 62%, I50 10%, I44 9% |
| up | 213 | 0.55 | 1.00 | 4.5 | Pd20 43%, I29 11%, I37 10% |
| up | 214 | 1.04 | 0.02 | 30.5 | Pd17 6%, Pd16 5%, Pd21 5% |
| down | 212 | 0.66 | 1.00 | 2.2 | Pd20 67%, I50 8%, I44 8% |
| down | 213 | 0.98 | 0.98 | 30.8 | Pd20 6%, Pd21 6%, Pd17 5% |
| down | 214 | 1.25 | 0.00 | 22.9 | Pd20 14%, Pd23 5%, Pd21 5% |

The orbital that holds the electron, or part of it, spans 30.8 atoms and lies near the conduction band's edge, so the electron has gone to the band. From this start the defect doesn't localise that carrier, so this isn't counted as a charge state of its own. The carrier is taken as free, which leaves out any weaker binding.

##### Its transition levels

Its lowest states cross where E_F = (2.97 − (2.17))/1 = 0.81 eV, from +1 to 0.

#### The Pd-on-Ga antisite, on site Ga1

##### Charge +1, from the atoms of charge 0

VASP printed this energy after each step of the relaxation, in eV, and then these last iterations.

```
   1 F= -.11190872E+04 E0= -.11190872E+04  d E =-.714099E-04
   1 F= -.11191286E+04 E0= -.11191286E+04  d E =-.111913E+04
   2 F= -.11191366E+04 E0= -.11191366E+04  d E =-.111914E+04
   3 F= -.11191389E+04 E0= -.11191389E+04  d E =-.111914E+04
   4 F= -.11191403E+04 E0= -.11191403E+04  d E =-.111914E+04
   1 F= -.11191410E+04 E0= -.11191410E+04  d E =-.125673E-08

       N       E                     dE             d eps       ncg     rms          rms(c)
...
DAV:   3    -0.111914913838E+04    0.14064E-01   -0.16978E-01   456   0.154E+00    0.949E-01
DAV:   4    -0.111914226370E+04    0.68747E-02   -0.10184E-01   488   0.110E+00    0.566E-01
DAV:   5    -0.111914096496E+04    0.12987E-02   -0.31920E-02   448   0.550E-01    0.302E-01
DAV:   6    -0.111914090832E+04    0.56639E-04   -0.74679E-03   504   0.297E-01    0.185E-01
DAV:   7    -0.111914099729E+04   -0.88970E-04   -0.12126E-03   472   0.999E-02    0.152E-01
DAV:   8    -0.111914098765E+04    0.96397E-05   -0.43390E-04   320   0.922E-02
   1 F= -.11191410E+04 E0= -.11191410E+04  d E =-.125673E-08

  free  energy   TOTEN  =     -1119.14098765 eV
  energy  without entropy=    -1119.14098765  energy(sigma->0) =    -1119.14098765
```

At this charge every ion could keep its nominal one. It started from an earlier relaxed structure of charge 0, whose atoms had ended in other places. In 6 steps F fell by 0.05 eV, E0 ended at −1119.1410 eV, and the largest force ended at 0.033 eV/Å. Its electrons are even in number, and this run had no unpaired spins. The relaxation and the second sampling of k took 8 min of wall time on 16 CPU cores.

Its atoms are Li 1 to 8, Ga 9 to 15, Pd 16 to 24 and I 25 to 56. These are the relaxed atoms nearest to the defect, and any others that moved far.

| Atom | From the defect (Å) | Offset x, y, z (Å) | Moved (Å) |
|---|---|---|---|
| Pd20 (the defect's) | 0.00 | 0.00 0.00 0.00 | 0.14 |
| I34 | 2.67 | 1.87 −1.91 −0.03 | 0.13 |
| I43 | 2.68 | 1.87 1.91 0.04 | 0.14 |
| I54 | 2.72 | −1.91 −1.92 −0.26 | 0.66 |
| I32 | 2.72 | −1.91 1.93 0.27 | 0.67 |
| Pd19 | 2.86 | −1.96 −0.49 2.03 | 0.58 |
| Pd23 | 2.87 | −1.98 0.51 −2.02 | 0.58 |
| I40 | 3.33 | 0.17 −0.18 −3.32 | 0.20 |
| I45 | 3.35 | 0.18 0.20 3.34 | 0.21 |
| Li1 | 4.10 | 2.18 −1.93 2.89 | 0.13 |
| Li8 | 4.11 | 2.18 1.95 −2.88 | 0.14 |
| Li7 | 4.24 | 0.04 4.23 0.04 | 0.23 |
| Li3 | 4.24 | 0.04 −4.24 −0.03 | 0.23 |
| Ga14 | 4.69 | −2.05 2.50 −3.40 | 0.47 |
| Ga12 | 4.70 | −2.05 −2.48 3.42 | 0.47 |

VASP's levels round the last filled one were these, in eV.

```
 k-point     1 :       0.2300   -0.2300   -0.2500
  band No.  band energies     occupation
    201       2.9821      2.00000
    202       3.0665      2.00000
    203       3.0961      2.00000
    204       3.1155      2.00000
    205       3.1679      2.00000
    206       3.2664      2.00000
    207       3.4298      0.00000
    208       3.9329      0.00000
    209       4.3915      0.00000
    210       4.5902      0.00000
    211       4.6781      0.00000
    212       4.7528      0.00000
```

The mean potential at the atoms differs from the perfect cell's so that +0.009 eV is added to each, and the perfect cell's highest filled level, 3.185 eV, is taken away. The shares are from VASP's projections on the atoms.

| Band | Level (eV) | Filling | Atoms spanned | Largest shares |
|---|---|---|---|---|
| 206 | 0.09 | 1.00 | 21.6 | Pd19 10%, Pd23 10%, I37 5% |
| 207 | 0.25 | 0.00 | 10.6 | Pd19 15%, Pd23 14%, Pd20 14% |
| 208 | 0.76 | 0.00 | 4.7 | Pd20 41%, I34 12%, I43 12% |

VASP's potentials at the atoms were these, in eV.

```
       1 -28.4818       2 -28.6037       3 -28.5440       4 -28.5312       5 -28.5390
       6 -28.6038       7 -28.5402       8 -28.4839       9 -71.7797      10 -71.8363
      11 -71.7638      12 -71.8575      13 -71.7345      14 -71.8609      15 -71.7614
      16 -81.7448      17 -81.6106      18 -81.5699      19 -81.7065      20 -82.1723
      21 -81.6086      22 -81.7426      23 -81.7107      24 -81.5729      25 -97.0518
      26 -97.0893      27 -97.0781      28 -97.0448      29 -97.1259      30 -97.6063
      31 -97.0750      32 -97.6715      33 -97.0845      34 -96.8719      35 -97.0475
      36 -97.0171      37 -97.3651      38 -97.1489      39 -97.0570      40 -97.3046
      41 -97.0142      42 -97.0474      43 -96.8702      44 -97.0870      45 -97.2747
      46 -97.0606      47 -97.3688      48 -97.1499      49 -97.0455      50 -97.0890
      51 -97.0900      52 -97.0579      53 -97.0725      54 -97.6771      55 -97.6082
      56 -97.1328
```

The point-charge model gives +0.103 eV for the images. Beyond 5.99 Å the 31 far atoms' potentials differ from the model's by +0.045 V, with a scatter of 0.104 V. So E_corr = 0.103 − (+1)(0.045) = +0.058 eV.

E_defect − E_perfect = −1119.1410 − (−1105.9636) = −13.177 eV.

With the second sampling of k the same atoms gave this.

```
   1 F= -.11192653E+04 E0= -.11192653E+04  d E =-.197958E-11
```

There the difference is −1119.2653 − (−1106.0964) = −13.169 eV. The error bar is √(0.008² + 0.104² + 0.001²), which is rounded to 0.11 eV.

Against the pure elements, with E_F = 0, E_f = −13.177 + (0.058) + (−11.032) − (−22.691) + (+1)(2.960) = 1.50 ± 0.11 eV. It becomes 1.50 + (−1.41) − (−0.18) = 0.27 eV when fixed by the rival phases.

Another start ended at nearly the same energy, in 15 min of wall time on 16 CPU cores.

```
1 F= -.11191558E+04 E0= -.11191558E+04  d E =-.168859E-11
```

##### Charge 0

VASP printed this energy after each step of the relaxation, in eV, and then these last iterations.

```
   1 F= -.11150403E+04 E0= -.11150403E+04  d E =-.294508E-13  mag=     1.0000
   1 F= -.11155345E+04 E0= -.11155345E+04  d E =-.111553E+04  mag=     0.9986
   2 F= -.11156319E+04 E0= -.11156319E+04  d E =-.111563E+04  mag=     1.0011
   3 F= -.11156678E+04 E0= -.11156678E+04  d E =-.111567E+04  mag=     1.0001
   4 F= -.11156888E+04 E0= -.11156888E+04  d E =-.111569E+04  mag=     0.9994
   5 F= -.11156967E+04 E0= -.11156967E+04  d E =-.111570E+04  mag=     1.0002
   6 F= -.11157006E+04 E0= -.11157006E+04  d E =-.111570E+04  mag=     0.9998
   7 F= -.11157021E+04 E0= -.11157021E+04  d E =-.111570E+04  mag=     0.9995
   1 F= -.11157029E+04 E0= -.11157029E+04  d E =-.229856E-17  mag=     1.0000

       N       E                     dE             d eps       ncg     rms          rms(c)
...
DAV:   2    -0.111572092652E+04    0.47364E-01   -0.26301E-01  1096   0.190E+00    0.895E-01
DAV:   3    -0.111570544800E+04    0.15479E-01   -0.62206E-02   912   0.801E-01    0.500E-01
DAV:   4    -0.111570364401E+04    0.18040E-02   -0.26508E-02  1120   0.574E-01    0.307E-01
DAV:   5    -0.111570294734E+04    0.69666E-03   -0.80532E-03  1128   0.338E-01    0.152E-01
DAV:   6    -0.111570297901E+04   -0.31666E-04   -0.26404E-03  1128   0.157E-01    0.156E-01
DAV:   7    -0.111570293836E+04    0.40651E-04   -0.34194E-04   608   0.764E-02
   1 F= -.11157029E+04 E0= -.11157029E+04  d E =-.229856E-17  mag=     1.0000

  free  energy   TOTEN  =     -1115.70293836 eV
  energy  without entropy=    -1115.70293836  energy(sigma->0) =    -1115.70293836
```

It has 1 electron more than the nominal charges would give. It started from PET-MAD's structure, with the bonds round one or two ions bent to hold the extra charge, slightly shaken. In 9 steps F fell by 0.66 eV, E0 ended at −1115.7029 eV, and the largest force ended at 0.024 eV/Å. The cell's moment is 1.00 μB. The relaxation and the second sampling of k took 13 min of wall time on 16 CPU cores.

Its atoms are Li 1 to 8, Ga 9 to 15, Pd 16 to 24 and I 25 to 56. These are the relaxed atoms nearest to the defect, and any others that moved far or hold much spin, with the moments that VASP found in their spheres.

| Atom | From the defect (Å) | Offset x, y, z (Å) | Moved (Å) | Moment (μB) |
|---|---|---|---|---|
| Pd20 (the defect's) | 0.00 | 0.00 0.00 0.00 | 0.13 | 0.15 |
| I34 | 2.67 | 1.86 −1.91 −0.03 | 0.14 | 0.00 |
| I43 | 2.67 | 1.86 1.91 0.03 | 0.14 | 0.00 |
| I54 | 2.73 | −1.92 −1.92 −0.26 | 0.66 | 0.03 |
| I32 | 2.73 | −1.92 1.92 0.27 | 0.67 | 0.03 |
| Pd19 | 2.85 | −1.95 −0.48 2.02 | 0.56 | 0.15 |
| Pd23 | 2.85 | −1.96 0.48 −2.01 | 0.57 | 0.15 |
| I40 | 3.43 | 0.18 −0.16 −3.42 | 0.30 | 0.09 |
| I45 | 3.44 | 0.18 0.17 3.43 | 0.30 | 0.09 |
| Li1 | 4.06 | 2.11 −1.91 2.89 | 0.12 | 0.00 |
| Li8 | 4.07 | 2.12 1.93 −2.89 | 0.11 | 0.00 |
| Li7 | 4.19 | 0.01 4.19 0.03 | 0.22 | 0.00 |
| Li3 | 4.19 | 0.01 −4.19 −0.02 | 0.21 | 0.00 |
| Ga14 | 4.67 | −2.08 2.46 −3.38 | 0.43 | −0.01 |
| Ga12 | 4.67 | −2.07 −2.45 3.39 | 0.43 | −0.01 |

VASP's levels round the last filled one were these, in eV.

```
 spin component 1
 k-point     1 :       0.2300   -0.2300   -0.2500
  band No.  band energies     occupation
    202       3.0503      1.00000
    203       3.0925      1.00000
    204       3.1392      1.00000
    205       3.2345      1.00000
    206       3.3583      1.00000
    207       3.4529      1.00000
    208       4.0183      0.00000
    209       4.3672      0.00000
    210       4.5942      0.00000
    211       4.6763      0.00000
    212       4.7400      0.00000
    213       4.8054      0.00000
 spin component 2
 k-point     1 :       0.2300   -0.2300   -0.2500
  band No.  band energies     occupation
    201       2.9540      1.00000
    202       3.0565      1.00000
    203       3.1088      1.00000
    204       3.2497      1.00000
    205       3.3088      1.00000
    206       3.4174      1.00000
    207       3.7250      0.00000
    208       4.0955      0.00000
    209       4.3865      0.00000
    210       4.6162      0.00000
    211       4.6974      0.00000
    212       4.7631      0.00000
```

The mean potential at the atoms differs from the perfect cell's so that −0.018 eV is added to each, and the perfect cell's highest filled level, 3.185 eV, is taken away. The shares are from VASP's projections on the atoms.

| Spin | Band | Level (eV) | Filling | Atoms spanned | Largest shares |
|---|---|---|---|---|---|
| up | 206 | 0.16 | 1.00 | 12.9 | Pd23 16%, Pd19 16%, I47 6% |
| up | 207 | 0.25 | 1.00 | 10.2 | Pd19 15%, Pd23 15%, Pd20 14% |
| up | 208 | 0.82 | 0.00 | 4.8 | Pd20 41%, I34 11%, I43 11% |
| down | 205 | 0.11 | 1.00 | 15.2 | Pd19 13%, Pd23 12%, I45 8% |
| down | 206 | 0.21 | 1.00 | 11.3 | Pd19 17%, Pd23 17%, I45 6% |
| down | 207 | 0.52 | 0.00 | 9.2 | Pd20 17%, Pd19 16%, Pd23 16% |
| down | 208 | 0.89 | 0.00 | 4.7 | Pd20 41%, I34 11%, I43 11% |

E_defect − E_perfect = −1115.7029 − (−1105.9636) = −9.739 eV.

With the second sampling of k the same atoms gave this.

```
   1 F= -.11158046E+04 E0= -.11158046E+04  d E =-.486185E-12  mag=     1.0000
```

There the difference is −1115.8046 − (−1106.0964) = −9.708 eV. The error bar is √(0.031² + 0.000²), which is rounded to 0.03 eV.

Against the pure elements, with E_F = 0, E_f = −9.739 + (−11.032) − (−22.691) = 1.92 ± 0.03 eV. It becomes 1.92 + (−1.41) − (−0.18) = 0.69 eV when fixed by the rival phases.

##### Charge 0, another start, from the atoms of charge +1

VASP printed this energy after each step of the relaxation, in eV, and then these last iterations.

```
   1 F= -.11155707E+04 E0= -.11155707E+04  d E =-.730140E-17  mag=     1.0000
   1 F= -.11156473E+04 E0= -.11156473E+04  d E =-.111565E+04  mag=     0.9971
   2 F= -.11156643E+04 E0= -.11156643E+04  d E =-.111566E+04  mag=     1.0004
   3 F= -.11156722E+04 E0= -.11156722E+04  d E =-.111567E+04  mag=     1.0005
   4 F= -.11156763E+04 E0= -.11156763E+04  d E =-.111568E+04  mag=     0.9994
   1 F= -.11156779E+04 E0= -.11156779E+04  d E =-.476190E-16  mag=     1.0000

       N       E                     dE             d eps       ncg     rms          rms(c)
...
DAV:   3    -0.111568446810E+04    0.30109E-01   -0.14468E-01  1008   0.121E+00    0.847E-01
DAV:   4    -0.111568074401E+04    0.37241E-02   -0.74808E-02   992   0.968E-01    0.584E-01
DAV:   5    -0.111567786133E+04    0.28827E-02   -0.30428E-02  1088   0.595E-01    0.254E-01
DAV:   6    -0.111567816181E+04   -0.30049E-03   -0.11103E-02  1120   0.317E-01    0.289E-01
DAV:   7    -0.111567800586E+04    0.15595E-03   -0.13257E-03   928   0.136E-01    0.216E-01
DAV:   8    -0.111567793337E+04    0.72488E-04   -0.37797E-04   664   0.749E-02
   1 F= -.11156779E+04 E0= -.11156779E+04  d E =-.476190E-16  mag=     1.0000

  free  energy   TOTEN  =     -1115.67793337 eV
  energy  without entropy=    -1115.67793337  energy(sigma->0) =    -1115.67793337
```

It has 1 electron more than the nominal charges would give. It started from an earlier relaxed structure of charge +1, whose atoms had ended in other places. In 6 steps F fell by 0.11 eV, E0 ended at −1115.6779 eV, and the largest force ended at 0.034 eV/Å. The cell's moment is 1.00 μB. The relaxation and the second sampling of k took 14 min of wall time on 16 CPU cores.

Its atoms are Li 1 to 8, Ga 9 to 15, Pd 16 to 24 and I 25 to 56. These are the relaxed atoms nearest to the defect, and any others that moved far or hold much spin, with the moments that VASP found in their spheres.

| Atom | From the defect (Å) | Offset x, y, z (Å) | Moved (Å) | Moment (μB) |
|---|---|---|---|---|
| Pd20 (the defect's) | 0.00 | 0.00 0.00 0.00 | 0.30 | 0.37 |
| I43 | 2.70 | 1.66 2.13 0.01 | 0.22 | 0.01 |
| I54 | 2.75 | −2.11 −1.77 −0.06 | 0.64 | 0.03 |
| I40 | 2.80 | −0.02 −0.09 −2.80 | 0.18 | 0.06 |
| Pd23 | 2.81 | −2.20 0.80 −1.56 | 0.42 | 0.14 |
| I34 | 2.82 | 1.91 −2.07 0.14 | 0.41 | 0.13 |
| I45 | 2.86 | 0.03 0.42 2.83 | 0.54 | 0.02 |
| Pd19 | 3.15 | −2.42 −0.05 2.02 | 0.49 | −0.04 |
| I32 | 3.66 | −2.70 2.43 0.46 | 0.15 | 0.04 |
| Li1 | 4.00 | 1.99 −1.78 2.97 | 0.25 | 0.00 |
| Li3 | 4.05 | −0.13 −4.04 0.20 | 0.28 | 0.00 |
| Li8 | 4.08 | 1.96 2.20 −2.83 | 0.07 | 0.00 |
| Li7 | 4.25 | −0.37 4.23 0.22 | 0.23 | 0.00 |
| Ga12 | 4.63 | −2.39 −2.06 3.39 | 0.21 | 0.00 |
| Ga14 | 4.71 | −2.35 2.68 −3.08 | 0.33 | 0.00 |

VASP's levels round the last filled one were these, in eV.

```
 spin component 1
 k-point     1 :       0.2300   -0.2300   -0.2500
  band No.  band energies     occupation
    202       2.9850      1.00000
    203       3.0640      1.00000
    204       3.1060      1.00000
    205       3.2043      1.00000
    206       3.2596      1.00000
    207       3.4389      1.00000
    208       3.8460      0.00000
    209       4.3409      0.00000
    210       4.5643      0.00000
    211       4.6371      0.00000
    212       4.7716      0.00000
    213       4.8001      0.00000
 spin component 2
 k-point     1 :       0.2300   -0.2300   -0.2500
  band No.  band energies     occupation
    201       2.9523      1.00000
    202       3.0199      1.00000
    203       3.0806      1.00000
    204       3.1241      1.00000
    205       3.2511      1.00000
    206       3.3149      1.00000
    207       3.8560      0.00000
    208       4.0291      0.00000
    209       4.3497      0.00000
    210       4.5805      0.00000
    211       4.6411      0.00000
    212       4.7753      0.00000
```

The mean potential at the atoms differs from the perfect cell's so that −0.016 eV is added to each, and the perfect cell's highest filled level, 3.185 eV, is taken away. The shares are from VASP's projections on the atoms.

| Spin | Band | Level (eV) | Filling | Atoms spanned | Largest shares |
|---|---|---|---|---|---|
| up | 207 | 0.24 | 1.00 | 8.7 | Pd20 21%, Pd23 20%, I34 11% |
| up | 208 | 0.64 | 0.00 | 6.4 | Pd20 32%, Pd19 12%, I45 11% |
| down | 206 | 0.11 | 1.00 | 11 | Pd19 19%, Pd23 17%, Pd20 9% |
| down | 207 | 0.65 | 0.00 | 5.4 | Pd20 36%, Pd23 17%, I34 14% |
| down | 208 | 0.83 | 0.00 | 4.9 | Pd20 40%, I43 10%, I45 9% |

E_defect − E_perfect = −1115.6779 − (−1105.9636) = −9.714 eV.

With the second sampling of k the same atoms gave this.

```
   1 F= -.11157710E+04 E0= -.11157710E+04  d E =-.467897E-18  mag=     1.0000
```

There the difference is −1115.7710 − (−1106.0964) = −9.675 eV. The error bar is √(0.040² + 0.001²), which is rounded to 0.04 eV.

Against the pure elements, with E_F = 0, E_f = −9.714 + (−11.032) − (−22.691) = 1.94 ± 0.04 eV. It becomes 1.94 + (−1.41) − (−0.18) = 0.72 eV when fixed by the rival phases. The first start shown for this charge has a formation energy lower by 0.025 eV, and that one counts.

##### Charge −1

VASP printed this energy after each step of the relaxation, in eV, and then these last iterations.

```
   1 F= -.11112370E+04 E0= -.11112370E+04  d E =-.577300E-12  mag=     1.9999
   1 F= -.11116862E+04 E0= -.11116862E+04  d E =-.111169E+04  mag=     2.0034
   2 F= -.11118193E+04 E0= -.11118193E+04  d E =-.111182E+04  mag=     2.0012
   3 F= -.11118625E+04 E0= -.11118625E+04  d E =-.111186E+04  mag=     1.9978
   4 F= -.11118823E+04 E0= -.11118823E+04  d E =-.111188E+04  mag=     2.0000
   5 F= -.11118937E+04 E0= -.11118937E+04  d E =-.111189E+04  mag=     2.0009
   6 F= -.11119098E+04 E0= -.11119098E+04  d E =-.111191E+04  mag=     2.0005
   7 F= -.11119219E+04 E0= -.11119219E+04  d E =-.111192E+04  mag=     1.9999
   8 F= -.11119325E+04 E0= -.11119325E+04  d E =-.111193E+04  mag=     2.0000
   9 F= -.11119419E+04 E0= -.11119419E+04  d E =-.111194E+04  mag=     2.0001
  10 F= -.11119465E+04 E0= -.11119465E+04  d E =-.111195E+04  mag=     1.9999
  11 F= -.11119494E+04 E0= -.11119494E+04  d E =-.111195E+04  mag=     2.0001
  12 F= -.11119539E+04 E0= -.11119539E+04  d E =-.111195E+04  mag=     2.0004
  13 F= -.11119610E+04 E0= -.11119610E+04  d E =-.111196E+04  mag=     2.0000
  14 F= -.11119739E+04 E0= -.11119739E+04  d E =-.111197E+04  mag=     2.0003
  15 F= -.11119903E+04 E0= -.11119903E+04  d E =-.111199E+04  mag=     2.0000
  16 F= -.11120009E+04 E0= -.11120009E+04  d E =-.111200E+04  mag=     2.0002
  17 F= -.11120055E+04 E0= -.11120055E+04  d E =-.111201E+04  mag=     1.9997
  18 F= -.11120079E+04 E0= -.11120079E+04  d E =-.111201E+04  mag=     2.0000
   1 F= -.11120088E+04 E0= -.11120088E+04  d E =-.777562E-16  mag=     2.0000

       N       E                     dE             d eps       ncg     rms          rms(c)
...
DAV:   3    -0.111201616677E+04    0.41180E-01   -0.17732E-01   912   0.158E+00    0.104E+00
DAV:   4    -0.111200999251E+04    0.61743E-02   -0.86014E-02  1064   0.104E+00    0.605E-01
DAV:   5    -0.111200873178E+04    0.12607E-02   -0.29643E-02  1136   0.559E-01    0.253E-01
DAV:   6    -0.111200908074E+04   -0.34896E-03   -0.63129E-03  1088   0.208E-01    0.330E-01
DAV:   7    -0.111200892912E+04    0.15162E-03   -0.57103E-04   824   0.897E-02    0.195E-01
DAV:   8    -0.111200884535E+04    0.83769E-04   -0.51627E-04   808   0.600E-02
   1 F= -.11120088E+04 E0= -.11120088E+04  d E =-.777562E-16  mag=     2.0000

  free  energy   TOTEN  =     -1112.00884535 eV
  energy  without entropy=    -1112.00884535  energy(sigma->0) =    -1112.00884535
```

It has 2 electrons more than the nominal charges would give. It started from the perfect crystal's positions, with the bonds round one or two ions bent to hold the extra charge, slightly shaken. In 20 steps F fell by 0.77 eV, E0 ended at −1112.0088 eV, and the largest force ended at 0.025 eV/Å. The cell's moment is 2.00 μB. The relaxation and the second sampling of k took 25 min of wall time on 16 CPU cores.

Its atoms are Li 1 to 8, Ga 9 to 15, Pd 16 to 24 and I 25 to 56. These are the relaxed atoms nearest to the defect, and any others that moved far or hold much spin, with the moments that VASP found in their spheres.

| Atom | From the defect (Å) | Offset x, y, z (Å) | Moved (Å) | Moment (μB) |
|---|---|---|---|---|
| Pd20 (the defect's) | 0.00 | 0.00 0.00 0.00 | 0.49 | 0.81 |
| Pd19 | 2.72 | −2.14 −0.81 1.46 | 0.45 | 0.17 |
| I43 | 2.75 | 1.94 1.91 −0.38 | 0.28 | 0.09 |
| I34 | 2.80 | 1.73 −2.18 −0.34 | 0.17 | 0.09 |
| I45 | 2.82 | 0.10 −0.06 2.82 | 0.06 | 0.11 |
| I32 | 2.82 | −2.22 1.75 −0.07 | 0.40 | 0.09 |
| Pd23 | 2.85 | −1.90 0.06 −2.12 | 0.28 | 0.14 |
| I54 | 3.48 | −2.40 −2.44 −0.62 | 0.24 | 0.04 |
| I40 | 3.74 | 0.14 −0.58 −3.69 | 0.17 | 0.03 |
| Li7 | 3.90 | −0.07 3.88 −0.38 | 0.19 | 0.00 |
| Li1 | 3.92 | 2.05 −2.26 2.46 | 0.18 | 0.00 |
| Li8 | 4.09 | 2.00 1.58 −3.20 | 0.18 | 0.00 |
| Li3 | 4.28 | −0.17 −4.26 −0.42 | 0.31 | 0.00 |
| Ga12 | 4.56 | −2.22 −2.72 2.91 | 0.31 | 0.00 |

VASP's levels round the last filled one were these, in eV.

```
 spin component 1
 k-point     1 :       0.2300   -0.2300   -0.2500
  band No.  band energies     occupation
    203       3.0346      1.00000
    204       3.0662      1.00000
    205       3.1998      1.00000
    206       3.2787      1.00000
    207       3.5343      1.00000
    208       3.6239      1.00000
    209       4.3212      0.00000
    210       4.5606      0.00000
    211       4.6485      0.00000
    212       4.7348      0.00000
    213       4.7532      0.00000
    214       4.8925      0.00000
 spin component 2
 k-point     1 :       0.2300   -0.2300   -0.2500
  band No.  band energies     occupation
    201       3.0086      1.00000
    202       3.0569      1.00000
    203       3.0926      1.00000
    204       3.2318      1.00000
    205       3.3170      1.00000
    206       3.3777      1.00000
    207       4.1033      0.00000
    208       4.3104      0.00000
    209       4.3744      0.00000
    210       4.5912      0.00000
    211       4.6764      0.00000
    212       4.7502      0.00000
```

The mean potential at the atoms differs from the perfect cell's so that −0.033 eV is added to each, and the perfect cell's highest filled level, 3.185 eV, is taken away. The shares are from VASP's projections on the atoms.

| Spin | Band | Level (eV) | Filling | Atoms spanned | Largest shares |
|---|---|---|---|---|---|
| up | 207 | 0.32 | 1.00 | 9.2 | Pd20 20%, Pd23 16%, Pd19 15% |
| up | 208 | 0.41 | 1.00 | 8.3 | Pd20 26%, Pd19 14%, Pd23 10% |
| up | 209 | 1.10 | 0.00 | 23.7 | Pd17 8%, Pd21 8%, Pd24 8% |
| down | 206 | 0.16 | 1.00 | 9.3 | Pd23 25%, I40 13%, Pd20 9% |
| down | 207 | 0.88 | 0.00 | 5.2 | Pd20 39%, Pd19 12%, Pd23 12% |

VASP's potentials at the atoms were these, in eV.

```
       1 -28.5021       2 -28.7109       3 -28.4687       4 -28.6618       5 -28.6333
       6 -28.6630       7 -28.5253       8 -28.4595       9 -71.8749      10 -71.8115
      11 -71.9051      12 -71.7432      13 -71.8592      14 -71.7290      15 -71.9159
      16 -81.5065      17 -81.7165      18 -81.6833      19 -81.3041      20 -81.2654
      21 -81.7036      22 -81.4728      23 -81.1718      24 -81.6676      25 -97.0588
      26 -97.1014      27 -97.1303      28 -97.0932      29 -97.2508      30 -97.4192
      31 -97.2041      32 -97.2968      33 -97.1513      34 -96.3697      35 -97.1282
      36 -97.1246      37 -97.2297      38 -97.2761      39 -97.1966      40 -96.7711
      41 -97.1427      42 -97.0947      43 -96.4249      44 -97.1266      45 -97.1625
      46 -97.1926      47 -97.2341      48 -97.2719      49 -97.0760      50 -97.1416
      51 -97.1183      52 -97.0948      53 -97.1990      54 -96.8629      55 -97.3074
      56 -97.2238
```

The point-charge model gives +0.103 eV for the images. Beyond 5.99 Å the 31 far atoms' potentials differ from the model's by +0.006 V, with a scatter of 0.064 V. So E_corr = 0.103 − (−1)(0.006) = +0.109 eV.

E_defect − E_perfect = −1112.0088 − (−1105.9636) = −6.045 eV.

With the second sampling of k the same atoms gave this.

```
   1 F= -.11121038E+04 E0= -.11121038E+04  d E =-.171137E-17  mag=     2.0000
```

There the difference is −1112.1038 − (−1106.0964) = −6.007 eV. The error bar is √(0.038² + 0.064² + 0.001²), which is rounded to 0.08 eV.

Against the pure elements, with E_F = 0, E_f = −6.045 + (0.109) + (−11.032) − (−22.691) + (−1)(2.960) = 2.76 ± 0.08 eV. It becomes 2.76 + (−1.41) − (−0.18) = 1.54 eV when fixed by the rival phases.

##### Its transition levels

Its lowest states cross where E_F = (1.92 − (1.50))/1 = 0.42 eV, from +1 to 0 and E_F = (2.76 − (1.92))/1 = 0.84 eV, from 0 to −1.

#### The Pd-on-I antisite, on site I2

##### Charge +1

VASP printed this energy after each step of the relaxation, in eV, and then these last iterations.

```
   1 F= -.11043642E+04 E0= -.11043642E+04  d E =-.140443E-12
   1 F= -.11046494E+04 E0= -.11046494E+04  d E =-.110465E+04
   2 F= -.11047987E+04 E0= -.11047987E+04  d E =-.110480E+04
   3 F= -.11049047E+04 E0= -.11049047E+04  d E =-.110490E+04
   4 F= -.11049333E+04 E0= -.11049333E+04  d E =-.110493E+04
   5 F= -.11050508E+04 E0= -.11050508E+04  d E =-.110505E+04
   6 F= -.11051634E+04 E0= -.11051634E+04  d E =-.110516E+04
   7 F= -.11053167E+04 E0= -.11053167E+04  d E =-.110532E+04
   8 F= -.11053412E+04 E0= -.11053412E+04  d E =-.110534E+04
   9 F= -.11054845E+04 E0= -.11054845E+04  d E =-.110548E+04
  10 F= -.11055862E+04 E0= -.11055862E+04  d E =-.110559E+04
  11 F= -.11056308E+04 E0= -.11056308E+04  d E =-.110563E+04
  12 F= -.11056753E+04 E0= -.11056753E+04  d E =-.110568E+04
  13 F= -.11057148E+04 E0= -.11057148E+04  d E =-.110571E+04
  14 F= -.11057372E+04 E0= -.11057372E+04  d E =-.110574E+04
  15 F= -.11057520E+04 E0= -.11057520E+04  d E =-.110575E+04
  16 F= -.11057660E+04 E0= -.11057660E+04  d E =-.110577E+04
  17 F= -.11057712E+04 E0= -.11057712E+04  d E =-.110577E+04
  18 F= -.11057752E+04 E0= -.11057752E+04  d E =-.110578E+04
  19 F= -.11057648E+04 E0= -.11057648E+04  d E =-.110576E+04
  20 F= -.11057775E+04 E0= -.11057775E+04  d E =-.110578E+04
   1 F= -.11057775E+04 E0= -.11057775E+04  d E =-.361012E-16

       N       E                     dE             d eps       ncg     rms          rms(c)
...
DAV:   3    -0.110578611253E+04    0.36558E-01   -0.26482E-01   456   0.185E+00    0.123E+00
DAV:   4    -0.110577804160E+04    0.80709E-02   -0.12411E-01   536   0.124E+00    0.670E-01
DAV:   5    -0.110577711780E+04    0.92380E-03   -0.41082E-02   560   0.538E-01    0.262E-01
DAV:   6    -0.110577775507E+04   -0.63726E-03   -0.10141E-02   576   0.288E-01    0.347E-01
DAV:   7    -0.110577758339E+04    0.17167E-03   -0.11036E-03   472   0.123E-01    0.205E-01
DAV:   8    -0.110577754004E+04    0.43357E-04   -0.55656E-04   408   0.762E-02
   1 F= -.11057775E+04 E0= -.11057775E+04  d E =-.361012E-16

  free  energy   TOTEN  =     -1105.77754004 eV
  energy  without entropy=    -1105.77754004  energy(sigma->0) =    -1105.77754004
```

It started from the perfect crystal's positions, slightly shaken. In 22 steps F fell by 1.41 eV, E0 ended at −1105.7775 eV, and the largest force ended at 0.035 eV/Å. Its electrons are even in number, and this run had no unpaired spins. The relaxation and the second sampling of k took 25 min of wall time on 16 CPU cores.

Its atoms are Li 1 to 8, Ga 9 to 16, Pd 17 to 25 and I 26 to 56. These are the relaxed atoms nearest to the defect, and any others that moved far.

| Atom | From the defect (Å) | Offset x, y, z (Å) | Moved (Å) |
|---|---|---|---|
| Pd25 (the defect's) | 0.00 | 0.00 0.00 0.00 | 1.78 |
| I55 | 2.72 | −0.87 0.24 2.56 | 0.51 |
| I44 | 2.75 | 1.92 0.00 −1.96 | 1.09 |
| Pd20 | 2.76 | −1.32 −2.08 −1.24 | 0.21 |
| I42 | 2.78 | 0.56 2.72 0.17 | 0.11 |
| Pd22 | 3.30 | −1.86 −2.18 1.64 | 0.09 |
| I33 | 3.44 | −1.98 0.37 −2.79 | 0.16 |
| Ga13 | 3.52 | 0.59 −2.12 −2.74 | 0.33 |
| Li7 | 3.79 | 0.32 2.42 −2.91 | 0.13 |
| I38 | 4.14 | −3.85 −1.53 −0.03 | 0.09 |
| I49 | 4.29 | 3.06 0.18 3.00 | 0.13 |
| I36 | 4.31 | −3.46 2.57 0.13 | 0.11 |
| Ga12 | 4.34 | −1.40 −4.10 0.18 | 0.14 |
| Ga16 | 4.62 | −1.55 4.36 0.16 | 0.08 |
| Li8 | 6.44 | 2.77 0.04 5.81 | 0.30 |

VASP's levels round the last filled one were these, in eV.

```
 k-point     1 :       0.2300   -0.2300   -0.2500
  band No.  band energies     occupation
    204       2.9210      2.00000
    205       2.9559      2.00000
    206       2.9803      2.00000
    207       3.0571      2.00000
    208       3.0995      2.00000
    209       3.1619      2.00000
    210       4.0084      0.00000
    211       4.3774      0.00000
    212       4.4736      0.00000
    213       4.6125      0.00000
    214       4.6936      0.00000
    215       4.7454      0.00000
```

The mean potential at the atoms differs from the perfect cell's so that +0.085 eV is added to each, and the perfect cell's highest filled level, 3.185 eV, is taken away. The shares are from VASP's projections on the atoms.

| Band | Level (eV) | Filling | Atoms spanned | Largest shares |
|---|---|---|---|---|
| 209 | 0.06 | 1.00 | 8.9 | Pd25 27%, Pd22 16%, I55 6% |
| 210 | 0.91 | 0.00 | 14.4 | Pd25 18%, Pd20 11%, Pd17 10% |

VASP's potentials at the atoms were these, in eV.

```
       1 -28.8063       2 -28.7160       3 -28.6846       4 -28.7104       5 -28.6262
       6 -28.6013       7 -28.7988       8 -28.6609       9 -71.8249      10 -71.8638
      11 -71.8458      12 -71.7331      13 -71.7873      14 -71.8411      15 -71.9031
      16 -71.9234      17 -81.8059      18 -81.7154      19 -81.6552      20 -81.7298
      21 -81.6887      22 -81.5973      23 -81.7232      24 -81.6874      25 -80.6654
      26 -97.1357      27 -97.1636      28 -97.1033      29 -97.1443      30 -97.1539
      31 -97.3080      32 -97.2405      33 -97.3170      34 -97.0966      35 -97.2713
      36 -97.2601      37 -97.0996      38 -97.2098      39 -97.2131      40 -97.1835
      41 -97.3322      42 -97.5567      43 -97.1086      44 -97.6575      45 -97.0608
      46 -97.1734      47 -97.4083      48 -97.2128      49 -97.1505      50 -97.1129
      51 -97.0023      52 -97.2375      53 -97.2757      54 -97.4367      55 -97.5498
      56 -97.1967
```

The point-charge model gives +0.103 eV for the images. Beyond 5.99 Å the 25 far atoms' potentials differ from the model's by +0.093 V, with a scatter of 0.053 V. So E_corr = 0.103 − (+1)(0.093) = +0.010 eV.

E_defect − E_perfect = −1105.7775 − (−1105.9636) = 0.186 eV.

With the second sampling of k the same atoms gave this.

```
   1 F= -.11058963E+04 E0= -.11058963E+04  d E =-.109373E-20
```

There the difference is −1105.8963 − (−1106.0964) = 0.200 eV. The error bar is √(0.014² + 0.053² + 0.001²), which is rounded to 0.06 eV.

Against the pure elements, with E_F = 0, E_f = 0.186 + (0.010) − (−22.691) + (−24.341) + (+1)(2.960) = 1.51 ± 0.06 eV. It becomes 1.51 − (−0.18) + (−0.22) = 1.47 eV when fixed by the rival phases.

##### Charge 0, from the atoms of charge −1

VASP printed this energy after each step of the relaxation, in eV, and then these last iterations.

```
   1 F= -.11017883E+04 E0= -.11017880E+04  d E =-.584558E-03  mag=     1.0017
   1 F= -.11018565E+04 E0= -.11018565E+04  d E =-.110186E+04  mag=     1.0008
   2 F= -.11018811E+04 E0= -.11018811E+04  d E =-.110188E+04  mag=     0.9995
   3 F= -.11018926E+04 E0= -.11018926E+04  d E =-.110189E+04  mag=     1.0006
   4 F= -.11019000E+04 E0= -.11019000E+04  d E =-.110190E+04  mag=     0.9999
   5 F= -.11019068E+04 E0= -.11019068E+04  d E =-.110191E+04  mag=     0.9997
   6 F= -.11019157E+04 E0= -.11019157E+04  d E =-.110192E+04  mag=     1.0004
   7 F= -.11019497E+04 E0= -.11019497E+04  d E =-.110195E+04  mag=     1.0001
   8 F= -.11019378E+04 E0= -.11019378E+04  d E =-.110194E+04  mag=     1.0003
   9 F= -.11019963E+04 E0= -.11019963E+04  d E =-.110200E+04  mag=     1.0001
  10 F= -.11020425E+04 E0= -.11020425E+04  d E =-.110204E+04  mag=     0.9999
  11 F= -.11021037E+04 E0= -.11021037E+04  d E =-.110210E+04  mag=     1.0002
  12 F= -.11021332E+04 E0= -.11021332E+04  d E =-.110213E+04  mag=     0.9999
  13 F= -.11021642E+04 E0= -.11021642E+04  d E =-.110216E+04  mag=     1.0001
  14 F= -.11021875E+04 E0= -.11021875E+04  d E =-.110219E+04  mag=     1.0000
  15 F= -.11022032E+04 E0= -.11022032E+04  d E =-.110220E+04  mag=     1.0000
  16 F= -.11022193E+04 E0= -.11022193E+04  d E =-.110222E+04  mag=     0.9999
  17 F= -.11022264E+04 E0= -.11022264E+04  d E =-.110223E+04  mag=     1.0000
  18 F= -.11022325E+04 E0= -.11022325E+04  d E =-.110223E+04  mag=     1.0000
  19 F= -.11022371E+04 E0= -.11022371E+04  d E =-.110224E+04  mag=     1.0000
  20 F= -.11022390E+04 E0= -.11022390E+04  d E =-.110224E+04  mag=     1.0000
   1 F= -.11022404E+04 E0= -.11022404E+04  d E =-.240019E-19  mag=     1.0000

       N       E                     dE             d eps       ncg     rms          rms(c)
...
DAV:   2    -0.110226318642E+04    0.45339E-01   -0.28260E-01  1184   0.161E+00    0.884E-01
DAV:   3    -0.110224399404E+04    0.19192E-01   -0.63709E-02   928   0.785E-01    0.567E-01
DAV:   4    -0.110224161146E+04    0.23826E-02   -0.36753E-02  1176   0.617E-01    0.370E-01
DAV:   5    -0.110224024986E+04    0.13616E-02   -0.12386E-02  1032   0.393E-01    0.156E-01
DAV:   6    -0.110224044471E+04   -0.19485E-03   -0.40340E-03  1176   0.163E-01    0.228E-01
DAV:   7    -0.110224035426E+04    0.90448E-04   -0.27156E-04   536   0.659E-02
   1 F= -.11022404E+04 E0= -.11022404E+04  d E =-.240019E-19  mag=     1.0000

  free  energy   TOTEN  =     -1102.24035426 eV
  energy  without entropy=    -1102.24035426  energy(sigma->0) =    -1102.24035426
```

It started from an earlier relaxed structure of charge −1, whose atoms had ended in other places. In 22 steps F fell by 0.45 eV, E0 ended at −1102.2404 eV, and the largest force ended at 0.034 eV/Å. The cell's moment is 1.00 μB. The relaxation and the second sampling of k took 29 min of wall time on 16 CPU cores.

Its atoms are Li 1 to 8, Ga 9 to 16, Pd 17 to 25 and I 26 to 56. These are the relaxed atoms nearest to the defect, and any others that moved far or hold much spin, with the moments that VASP found in their spheres.

| Atom | From the defect (Å) | Offset x, y, z (Å) | Moved (Å) | Moment (μB) |
|---|---|---|---|---|
| Pd25 (the defect's) | 0.00 | 0.00 0.00 0.00 | 1.21 | 0.01 |
| Ga13 | 2.44 | 0.36 0.57 −2.34 | 1.58 | 0.00 |
| Ga12 | 2.56 | −1.93 −1.55 −0.64 | 0.47 | 0.00 |
| I29 | 2.82 | 1.90 −0.97 1.84 | 0.56 | 0.01 |
| Pd22 | 2.83 | −2.69 0.40 0.79 | 0.15 | 0.01 |
| Li1 | 2.84 | 2.09 −1.66 −0.96 | 0.47 | 0.00 |
| Pd20 | 2.90 | −2.02 0.47 −2.03 | 0.34 | 0.09 |
| I31 | 3.50 | −1.95 −1.64 2.39 | 0.09 | 0.00 |
| I26 | 3.63 | −0.18 −3.52 −0.88 | 0.31 | 0.00 |
| I55 | 3.99 | −1.84 2.93 1.99 | 0.19 | 0.00 |
| I53 | 4.17 | 3.91 1.03 −1.03 | 0.07 | 0.00 |
| I49 | 4.20 | 2.22 2.92 2.04 | 0.25 | 0.00 |
| I35 | 4.29 | 1.70 −1.33 −3.71 | 0.17 | 0.00 |
| Ga14 | 4.43 | 3.86 0.87 1.99 | 0.25 | 0.00 |
| I44 | 4.64 | 1.58 2.65 −3.47 | 0.40 | 0.00 |
| I54 | 4.92 | −2.43 −1.37 −4.05 | 0.35 | 0.05 |
| I33 | 5.13 | −2.47 2.76 −3.55 | 0.33 | 0.08 |
| Pd23 | 6.14 | −2.25 1.05 −5.61 | 0.33 | 0.33 |

These pairs are much closer than any of their kind in the perfect crystal: Li–Pd at 2.84 Å and Li–Ga at 3.14 Å.

VASP's levels round the last filled one were these, in eV.

```
 spin component 1
 k-point     1 :       0.2300   -0.2300   -0.2500
  band No.  band energies     occupation
    205       2.8832      1.00000
    206       2.9164      1.00000
    207       2.9822      1.00000
    208       3.0359      1.00000
    209       3.1060      1.00000
    210       3.2221      1.00000
    211       4.2413      0.00000
    212       4.4135      0.00000
    213       4.4828      0.00000
    214       4.5865      0.00000
    215       4.6604      0.00000
    216       4.8309      0.00000
 spin component 2
 k-point     1 :       0.2300   -0.2300   -0.2500
  band No.  band energies     occupation
    204       2.8644      1.00000
    205       2.9037      1.00000
    206       2.9385      1.00000
    207       3.0082      1.00000
    208       3.0924      1.00000
    209       3.2494      1.00000
    210       3.5357      0.00000
    211       4.2548      0.00000
    212       4.4321      0.00000
    213       4.4934      0.00000
    214       4.5980      0.00000
    215       4.6712      0.00000
```

The mean potential at the atoms differs from the perfect cell's so that +0.064 eV is added to each, and the perfect cell's highest filled level, 3.185 eV, is taken away. The shares are from VASP's projections on the atoms.

| Spin | Band | Level (eV) | Filling | Atoms spanned | Largest shares |
|---|---|---|---|---|---|
| up | 210 | 0.10 | 1.00 | 9.9 | Pd20 24%, Pd23 10%, I54 10% |
| up | 211 | 1.12 | 0.00 | 22.2 | Pd21 10%, Pd18 9%, Pd19 8% |
| down | 209 | 0.13 | 1.00 | 9.9 | Pd20 22%, Pd23 12%, Pd22 11% |
| down | 210 | 0.42 | 0.00 | 5.6 | Pd23 37%, Pd20 10%, I41 9% |

E_defect − E_perfect = −1102.2404 − (−1105.9636) = 3.723 eV.

With the second sampling of k the same atoms gave this.

```
   1 F= -.11022967E+04 E0= -.11022967E+04  d E =-.183506E-13  mag=     1.0000
```

There the difference is −1102.2967 − (−1106.0964) = 3.800 eV. The error bar is √(0.076² + 0.001²), which is rounded to 0.08 eV.

Against the pure elements, with E_F = 0, E_f = 3.723 − (−22.691) + (−24.341) = 2.07 ± 0.08 eV. It becomes 2.07 − (−0.18) + (−0.22) = 2.04 eV when fixed by the rival phases.

##### Charge 0, another start

VASP printed this energy after each step of the relaxation, in eV, and then these last iterations.

```
   1 F= -.11017916E+04 E0= -.11017916E+04  d E =-.115148E-17  mag=     1.0000
   1 F= -.11019778E+04 E0= -.11019778E+04  d E =-.110198E+04  mag=     1.0000
   2 F= -.11020548E+04 E0= -.11020548E+04  d E =-.110205E+04  mag=     1.0000
   3 F= -.11020897E+04 E0= -.11020897E+04  d E =-.110209E+04  mag=     1.0000
   4 F= -.11021019E+04 E0= -.11021019E+04  d E =-.110210E+04  mag=     1.0000
   5 F= -.11021083E+04 E0= -.11021083E+04  d E =-.110211E+04  mag=     1.0000
   6 F= -.11021115E+04 E0= -.11021115E+04  d E =-.110211E+04  mag=     1.0000
   7 F= -.11021141E+04 E0= -.11021141E+04  d E =-.110211E+04  mag=     1.0000
   8 F= -.11021151E+04 E0= -.11021151E+04  d E =-.110212E+04  mag=     1.0000
   1 F= -.11021156E+04 E0= -.11021156E+04  d E =-.331735E-17  mag=     1.0000

       N       E                     dE             d eps       ncg     rms          rms(c)
...
DAV:   2    -0.110212968008E+04    0.27210E-01   -0.17475E-01  1112   0.146E+00    0.696E-01
DAV:   3    -0.110211865707E+04    0.11023E-01   -0.38106E-02   944   0.727E-01    0.451E-01
DAV:   4    -0.110211644645E+04    0.22106E-02   -0.18371E-02  1160   0.449E-01    0.274E-01
DAV:   5    -0.110211555566E+04    0.89078E-03   -0.78051E-03  1112   0.282E-01    0.106E-01
DAV:   6    -0.110211567398E+04   -0.11832E-03   -0.26409E-03  1048   0.128E-01    0.169E-01
DAV:   7    -0.110211562234E+04    0.51635E-04   -0.17134E-04   512   0.526E-02
   1 F= -.11021156E+04 E0= -.11021156E+04  d E =-.331735E-17  mag=     1.0000

  free  energy   TOTEN  =     -1102.11562234 eV
  energy  without entropy=    -1102.11562234  energy(sigma->0) =    -1102.11562234
```

It started from PET-MAD's structure, slightly shaken. In 10 steps F fell by 0.32 eV, E0 ended at −1102.1156 eV, and the largest force ended at 0.029 eV/Å. The cell's moment is 1.00 μB. The relaxation and the second sampling of k took 20 min of wall time on 16 CPU cores.

Its atoms are Li 1 to 8, Ga 9 to 16, Pd 17 to 25 and I 26 to 56. These are the relaxed atoms nearest to the defect, and any others that moved far or hold much spin, with the moments that VASP found in their spheres.

| Atom | From the defect (Å) | Offset x, y, z (Å) | Moved (Å) | Moment (μB) |
|---|---|---|---|---|
| Pd25 (the defect's) | 0.00 | 0.00 0.00 0.00 | 2.10 | 0.39 |
| Pd20 | 2.66 | −1.01 −2.20 −1.10 | 0.34 | 0.09 |
| Ga13 | 2.69 | 1.22 −1.56 −1.82 | 0.92 | 0.03 |
| I33 | 2.77 | −1.34 0.51 −2.38 | 0.18 | 0.07 |
| I42 | 2.82 | 1.06 2.60 0.24 | 0.10 | 0.02 |
| I55 | 2.89 | −0.35 0.27 2.85 | 0.44 | 0.03 |
| Pd22 | 3.12 | −1.40 −2.14 1.79 | 0.17 | 0.00 |
| I38 | 3.78 | −3.43 −1.59 0.15 | 0.20 | 0.00 |
| Li7 | 3.89 | 1.03 2.47 −2.82 | 0.19 | 0.00 |
| I44 | 3.92 | 2.97 0.33 −2.54 | 0.23 | 0.01 |
| I36 | 3.95 | −2.96 2.59 0.39 | 0.10 | 0.00 |
| Pd23 | 4.22 | −0.56 −1.47 −3.91 | 0.31 | 0.02 |
| Ga12 | 4.25 | −0.93 −4.13 0.37 | 0.06 | 0.01 |
| Ga16 | 4.46 | −0.99 4.34 0.34 | 0.03 | 0.00 |
| I35 | 5.27 | 2.91 −3.64 −2.45 | 0.34 | 0.01 |

VASP's levels round the last filled one were these, in eV.

```
 spin component 1
 k-point     1 :       0.2300   -0.2300   -0.2500
  band No.  band energies     occupation
    205       2.8944      1.00000
    206       2.9477      1.00000
    207       3.0233      1.00000
    208       3.0958      1.00000
    209       3.1964      1.00000
    210       3.5758      1.00000
    211       4.1973      0.00000
    212       4.4373      0.00000
    213       4.4962      0.00000
    214       4.6369      0.00000
    215       4.7042      0.00000
    216       4.7485      0.00000
 spin component 2
 k-point     1 :       0.2300   -0.2300   -0.2500
  band No.  band energies     occupation
    204       2.8649      1.00000
    205       2.9246      1.00000
    206       2.9727      1.00000
    207       3.0362      1.00000
    208       3.1539      1.00000
    209       3.2599      1.00000
    210       3.9771      0.00000
    211       4.2510      0.00000
    212       4.4613      0.00000
    213       4.5248      0.00000
    214       4.6499      0.00000
    215       4.7135      0.00000
```

The mean potential at the atoms differs from the perfect cell's so that +0.060 eV is added to each, and the perfect cell's highest filled level, 3.185 eV, is taken away. The shares are from VASP's projections on the atoms.

| Spin | Band | Level (eV) | Filling | Atoms spanned | Largest shares |
|---|---|---|---|---|---|
| up | 210 | 0.45 | 1.00 | 9.4 | Pd25 25%, Pd20 15%, I33 8% |
| up | 211 | 1.07 | 0.00 | 29.1 | Pd20 7%, Pd18 6%, Pd24 6% |
| down | 209 | 0.14 | 1.00 | 12.4 | Pd23 15%, Pd20 14%, Pd22 11% |
| down | 210 | 0.85 | 0.00 | 6.5 | Pd25 36%, Pd20 10%, Pd17 7% |

E_defect − E_perfect = −1102.1156 − (−1105.9636) = 3.848 eV.

With the second sampling of k the same atoms gave this.

```
   1 F= -.11022247E+04 E0= -.11022247E+04  d E =-.119607E-14  mag=     1.0000
```

There the difference is −1102.2247 − (−1106.0964) = 3.872 eV. The error bar is √(0.024² + 0.001²), which is rounded to 0.03 eV.

Against the pure elements, with E_F = 0, E_f = 3.848 − (−22.691) + (−24.341) = 2.20 ± 0.03 eV. It becomes 2.20 − (−0.18) + (−0.22) = 2.17 eV when fixed by the rival phases. The first start shown for this charge has a formation energy lower by 0.125 eV, and that one counts.

##### Charge −1, from the atoms of charge 0

VASP printed this energy after each step of the relaxation, in eV, and then these last iterations.

```
   1 F= -.10980856E+04 E0= -.10980856E+04  d E =-.136656E-14
   1 F= -.10981636E+04 E0= -.10981636E+04  d E =-.109816E+04
   2 F= -.10982127E+04 E0= -.10982127E+04  d E =-.109821E+04
   3 F= -.10982564E+04 E0= -.10982564E+04  d E =-.109826E+04
   4 F= -.10982943E+04 E0= -.10982943E+04  d E =-.109829E+04
   5 F= -.10983473E+04 E0= -.10983473E+04  d E =-.109835E+04
   6 F= -.10983798E+04 E0= -.10983798E+04  d E =-.109838E+04
   7 F= -.10984041E+04 E0= -.10984041E+04  d E =-.109840E+04
   8 F= -.10984118E+04 E0= -.10984118E+04  d E =-.109841E+04
   9 F= -.10984191E+04 E0= -.10984191E+04  d E =-.109842E+04
  10 F= -.10984245E+04 E0= -.10984245E+04  d E =-.109842E+04
  11 F= -.10984283E+04 E0= -.10984283E+04  d E =-.109843E+04
  12 F= -.10984324E+04 E0= -.10984324E+04  d E =-.109843E+04
  13 F= -.10984360E+04 E0= -.10984360E+04  d E =-.109844E+04
  14 F= -.10984419E+04 E0= -.10984419E+04  d E =-.109844E+04
  15 F= -.10984206E+04 E0= -.10984206E+04  d E =-.109842E+04
  16 F= -.10984493E+04 E0= -.10984493E+04  d E =-.109845E+04
  17 F= -.10984540E+04 E0= -.10984540E+04  d E =-.109845E+04
  18 F= -.10984376E+04 E0= -.10984376E+04  d E =-.109844E+04
  19 F= -.10984643E+04 E0= -.10984643E+04  d E =-.109846E+04
  20 F= -.10984658E+04 E0= -.10984658E+04  d E =-.109847E+04
  21 F= -.10984713E+04 E0= -.10984713E+04  d E =-.109847E+04
  22 F= -.10984714E+04 E0= -.10984714E+04  d E =-.109847E+04
  23 F= -.10984832E+04 E0= -.10984832E+04  d E =-.109848E+04
  24 F= -.10984868E+04 E0= -.10984868E+04  d E =-.109849E+04
  25 F= -.10984928E+04 E0= -.10984928E+04  d E =-.109849E+04
  26 F= -.10984912E+04 E0= -.10984912E+04  d E =-.109849E+04
  27 F= -.10985058E+04 E0= -.10985058E+04  d E =-.109851E+04
  28 F= -.10985149E+04 E0= -.10985149E+04  d E =-.109851E+04
  29 F= -.10985286E+04 E0= -.10985286E+04  d E =-.109853E+04
  30 F= -.10985208E+04 E0= -.10985208E+04  d E =-.109852E+04
  31 F= -.10985405E+04 E0= -.10985405E+04  d E =-.109854E+04
  32 F= -.10985475E+04 E0= -.10985475E+04  d E =-.109855E+04
  33 F= -.10985581E+04 E0= -.10985581E+04  d E =-.109856E+04
  34 F= -.10985626E+04 E0= -.10985626E+04  d E =-.109856E+04
  35 F= -.10985654E+04 E0= -.10985654E+04  d E =-.109857E+04
   1 F= -.10985680E+04 E0= -.10985680E+04  d E =-.172882E-12

       N       E                     dE             d eps       ncg     rms          rms(c)
...
DAV:   2    -0.109859498310E+04    0.67553E-01   -0.46983E-01   608   0.220E+00    0.109E+00
DAV:   3    -0.109856990084E+04    0.25082E-01   -0.96269E-02   488   0.888E-01    0.576E-01
DAV:   4    -0.109856800361E+04    0.18972E-02   -0.41638E-02   600   0.568E-01    0.320E-01
DAV:   5    -0.109856797210E+04    0.31506E-04   -0.89954E-03   528   0.322E-01    0.238E-01
DAV:   6    -0.109856804920E+04   -0.77097E-04   -0.16850E-03   560   0.127E-01    0.227E-01
DAV:   7    -0.109856800277E+04    0.46430E-04   -0.24529E-04   272   0.643E-02
   1 F= -.10985680E+04 E0= -.10985680E+04  d E =-.172882E-12

  free  energy   TOTEN  =     -1098.56800277 eV
  energy  without entropy=    -1098.56800277  energy(sigma->0) =    -1098.56800277
```

It started from an earlier relaxed structure of charge 0, whose atoms had ended in other places. In 37 steps F fell by 0.48 eV, E0 ended at −1098.5680 eV, and the largest force ended at 0.039 eV/Å. Its electrons are even in number, and this run had no unpaired spins. The relaxation and the second sampling of k took 33 min of wall time on 16 CPU cores.

Its atoms are Li 1 to 8, Ga 9 to 16, Pd 17 to 25 and I 26 to 56. These are the relaxed atoms nearest to the defect, and any others that moved far.

| Atom | From the defect (Å) | Offset x, y, z (Å) | Moved (Å) |
|---|---|---|---|
| Pd25 (the defect's) | 0.00 | 0.00 0.00 0.00 | 0.84 |
| Ga13 | 2.38 | 0.53 −0.62 −2.24 | 1.72 |
| Pd20 | 2.86 | −1.85 −0.85 −2.00 | 0.43 |
| I55 | 2.90 | −1.70 1.44 1.86 | 0.24 |
| I49 | 2.91 | 2.10 1.03 1.73 | 0.53 |
| Pd22 | 2.92 | −2.60 −1.06 0.80 | 0.20 |
| Ga12 | 3.57 | −1.95 −2.90 −0.71 | 0.34 |
| Li1 | 3.79 | 2.27 −2.93 −0.79 | 0.36 |
| I42 | 3.86 | −0.09 3.76 −0.86 | 0.11 |
| I44 | 4.26 | 1.80 1.36 −3.61 | 0.31 |
| I53 | 4.26 | 4.08 −0.53 −1.12 | 0.16 |
| I29 | 4.29 | 2.35 −2.89 2.12 | 0.11 |
| I31 | 4.35 | −1.89 −3.12 2.37 | 0.08 |
| Pd17 | 4.44 | −2.51 −0.41 3.64 | 0.07 |
| I35 | 4.82 | 1.81 −2.64 −3.61 | 0.32 |
| I54 | 5.38 | −2.32 −2.77 −3.99 | 0.37 |
| Li8 | 5.94 | 1.88 1.03 5.54 | 0.44 |

These pairs are much closer than any of their kind in the perfect crystal: Li–Ga at 3.23 Å.

VASP's levels round the last filled one were these, in eV.

```
 k-point     1 :       0.2300   -0.2300   -0.2500
  band No.  band energies     occupation
    205       3.0262      2.00000
    206       3.0607      2.00000
    207       3.1493      2.00000
    208       3.2146      2.00000
    209       3.4338      2.00000
    210       3.4585      2.00000
    211       4.1917      0.00000
    212       4.4195      0.00000
    213       4.4708      0.00000
    214       4.5715      0.00000
    215       4.6588      0.00000
    216       4.8744      0.00000
```

The mean potential at the atoms differs from the perfect cell's so that +0.041 eV is added to each, and the perfect cell's highest filled level, 3.185 eV, is taken away. The shares are from VASP's projections on the atoms.

| Band | Level (eV) | Filling | Atoms spanned | Largest shares |
|---|---|---|---|---|
| 209 | 0.29 | 1.00 | 5.4 | Pd23 39%, Pd17 10%, I41 10% |
| 210 | 0.31 | 1.00 | 4.7 | Pd23 43%, I41 10%, I47 8% |
| 211 | 1.05 | 0.00 | 20.4 | Pd21 11%, Pd18 10%, Pd19 7% |

VASP's potentials at the atoms were these, in eV.

```
       1 -28.7374       2 -28.8513       3 -28.7977       4 -28.8132       5 -28.6929
       6 -28.8271       7 -28.6405       8 -28.6044       9 -71.9742      10 -71.8010
      11 -72.0566      12 -71.6454      13 -71.2026      14 -71.9958      15 -71.6373
      16 -72.0527      17 -81.4420      18 -81.8513      19 -81.8133      20 -81.3507
      21 -81.8269      22 -81.4127      23 -80.8042      24 -81.8044      25 -80.2999
      26 -97.1799      27 -97.2076      28 -97.2419      29 -97.2772      30 -97.3156
      31 -97.1662      32 -97.3342      33 -97.0679      34 -97.1844      35 -96.9026
      36 -97.2789      37 -97.2247      38 -97.1188      39 -97.3982      40 -97.3184
      41 -96.6154      42 -97.2994      43 -97.2659      44 -96.9374      45 -97.1501
      46 -97.2955      47 -97.2146      48 -97.3827      49 -97.4262      50 -97.2262
      51 -96.9903      52 -97.1762      53 -97.4206      54 -96.8121      55 -97.4608
      56 -97.3650
```

The point-charge model gives +0.103 eV for the images. Beyond 5.99 Å the 25 far atoms' potentials differ from the model's by +0.091 V, with a scatter of 0.042 V. So E_corr = 0.103 − (−1)(0.091) = +0.194 eV.

E_defect − E_perfect = −1098.5680 − (−1105.9636) = 7.396 eV.

With the second sampling of k the same atoms gave this.

```
   1 F= -.10986431E+04 E0= -.10986431E+04  d E =-.922298E-23
```

There the difference is −1098.6432 − (−1106.0964) = 7.453 eV. The error bar is √(0.058² + 0.042² + 0.004²), which is rounded to 0.07 eV.

Against the pure elements, with E_F = 0, E_f = 7.396 + (0.194) − (−22.691) + (−24.341) + (−1)(2.960) = 2.98 ± 0.07 eV. It becomes 2.98 − (−0.18) + (−0.22) = 2.95 eV when fixed by the rival phases.

##### Charge −1, another start

VASP printed this energy after each step of the relaxation, in eV, and then these last iterations.

```
   1 F= -.10972088E+04 E0= -.10972088E+04  d E =-.616177E-18
   1 F= -.10977589E+04 E0= -.10977589E+04  d E =-.109776E+04
   2 F= -.10981653E+04 E0= -.10981653E+04  d E =-.109817E+04
   3 F= -.10981932E+04 E0= -.10981932E+04  d E =-.109819E+04
   4 F= -.10983876E+04 E0= -.10983876E+04  d E =-.109839E+04
   5 F= -.10984423E+04 E0= -.10984423E+04  d E =-.109844E+04
   6 F= -.10984756E+04 E0= -.10984756E+04  d E =-.109848E+04
   7 F= -.10984882E+04 E0= -.10984882E+04  d E =-.109849E+04
   8 F= -.10984977E+04 E0= -.10984977E+04  d E =-.109850E+04
   9 F= -.10985061E+04 E0= -.10985061E+04  d E =-.109851E+04
  10 F= -.10985111E+04 E0= -.10985111E+04  d E =-.109851E+04
  11 F= -.10985137E+04 E0= -.10985137E+04  d E =-.109851E+04
  12 F= -.10985156E+04 E0= -.10985156E+04  d E =-.109852E+04
  13 F= -.10985177E+04 E0= -.10985177E+04  d E =-.109852E+04
  14 F= -.10985174E+04 E0= -.10985174E+04  d E =-.109852E+04
  15 F= -.10985200E+04 E0= -.10985200E+04  d E =-.109852E+04
  16 F= -.10985182E+04 E0= -.10985182E+04  d E =-.109852E+04
  17 F= -.10985217E+04 E0= -.10985217E+04  d E =-.109852E+04
  18 F= -.10985218E+04 E0= -.10985218E+04  d E =-.109852E+04
   1 F= -.10985236E+04 E0= -.10985236E+04  d E =-.636978E-17
   1 F= -.10984668E+04 E0= -.10984668E+04  d E =-.744949E-26
   1 F= -.10985236E+04 E0= -.10985236E+04  d E =-.227549E-17

       N       E                     dE             d eps       ncg     rms          rms(c)
...
DAV:  10    -0.109852419500E+04    0.13553E-02   -0.61862E-02   520   0.735E-01    0.736E-01
DAV:  11    -0.109852444300E+04   -0.24800E-03   -0.15084E-02   536   0.413E-01    0.785E-01
DAV:  12    -0.109852369092E+04    0.75208E-03   -0.19897E-03   504   0.117E-01    0.493E-01
DAV:  13    -0.109852347891E+04    0.21201E-03   -0.35976E-03   512   0.185E-01    0.114E-01
DAV:  14    -0.109852359227E+04   -0.11336E-03   -0.14532E-03   480   0.115E-01    0.203E-01
DAV:  15    -0.109852355322E+04    0.39044E-04   -0.97933E-05   248   0.408E-02
   1 F= -.10985236E+04 E0= -.10985236E+04  d E =-.227549E-17

  free  energy   TOTEN  =     -1098.52355322 eV
  energy  without entropy=    -1098.52355322  energy(sigma->0) =    -1098.52355322
```

It started from the perfect crystal's positions, slightly shaken. In 22 steps F fell by 1.31 eV, E0 ended at −1098.5235 eV, and the largest force ended at 0.048 eV/Å. Its electrons are even in number, and this run had no unpaired spins. The relaxation and the second sampling of k took 21 min of wall time on 16 CPU cores.

Its atoms are Li 1 to 8, Ga 9 to 16, Pd 17 to 25 and I 26 to 56. These are the relaxed atoms nearest to the defect, and any others that moved far.

| Atom | From the defect (Å) | Offset x, y, z (Å) | Moved (Å) |
|---|---|---|---|
| Pd25 (the defect's) | 0.00 | 0.00 0.00 0.00 | 0.57 |
| Ga13 | 2.48 | 0.21 0.17 −2.46 | 0.94 |
| Ga12 | 2.55 | −1.71 −1.87 −0.30 | 0.48 |
| Pd20 | 2.79 | −2.10 −0.02 −1.84 | 0.27 |
| Pd22 | 2.82 | −2.55 −0.03 1.21 | 0.20 |
| Li1 | 3.03 | 2.25 −1.97 −0.48 | 0.28 |
| I55 | 3.73 | −1.61 2.42 2.34 | 0.22 |
| I29 | 3.83 | 2.32 −1.75 2.49 | 0.17 |
| I26 | 3.89 | 0.04 −3.87 −0.41 | 0.19 |
| I31 | 3.90 | −1.76 −2.08 2.79 | 0.05 |
| I53 | 4.03 | 3.96 0.46 −0.58 | 0.12 |
| I49 | 4.13 | 2.36 2.26 2.53 | 0.13 |
| I35 | 4.21 | 1.84 −1.81 −3.33 | 0.08 |
| I44 | 4.26 | 1.75 2.25 −3.16 | 0.26 |
| Pd23 | 4.95 | −1.58 0.56 −4.66 | 0.37 |

These pairs are much closer than any of their kind in the perfect crystal: Li–Pd at 3.03 Å.

VASP's levels round the last filled one were these, in eV.

```
 k-point     1 :       0.2300   -0.2300   -0.2500
  band No.  band energies     occupation
    205       2.9536      2.00000
    206       2.9578      2.00000
    207       3.1015      2.00000
    208       3.1497      2.00000
    209       3.2827      2.00000
    210       3.3548      2.00000
    211       4.2082      0.00000
    212       4.4471      0.00000
    213       4.4753      0.00000
    214       4.5919      0.00000
    215       4.6568      0.00000
    216       4.8065      0.00000
```

The mean potential at the atoms differs from the perfect cell's so that +0.035 eV is added to each, and the perfect cell's highest filled level, 3.185 eV, is taken away. The shares are from VASP's projections on the atoms.

| Band | Level (eV) | Filling | Atoms spanned | Largest shares |
|---|---|---|---|---|
| 209 | 0.13 | 1.00 | 10.7 | Pd23 18%, Pd20 17%, I54 9% |
| 210 | 0.21 | 1.00 | 6.7 | Pd20 25%, Pd23 23%, I54 16% |
| 211 | 1.06 | 0.00 | 23.6 | Pd18 8%, Pd24 8%, Pd19 8% |

VASP's potentials at the atoms were these, in eV.

```
       1 -28.6083       2 -28.8513       3 -28.6549       4 -28.7858       5 -28.6654
       6 -28.6806       7 -28.7078       8 -28.7704       9 -72.0097      10 -71.8000
      11 -72.0051      12 -71.5548      13 -71.4250      14 -71.9810      15 -71.7282
      16 -72.0424      17 -81.5173      18 -81.7874      19 -81.8269      20 -81.3354
      21 -81.8312      22 -81.3539      23 -81.0458      24 -81.7955      25 -80.4246
      26 -97.1086      27 -97.1083      28 -97.2281      29 -97.2520      30 -97.3763
      31 -97.1894      32 -97.3549      33 -97.2984      34 -97.1807      35 -97.0297
      36 -97.3068      37 -97.1974      38 -97.1892      39 -97.3670      40 -97.3183
      41 -96.9019      42 -97.2779      43 -97.1996      44 -97.0560      45 -97.0861
      46 -97.3537      47 -97.2195      48 -97.3513      49 -97.2219      50 -97.2282
      51 -96.7623      52 -97.1433      53 -97.3774      54 -96.7233      55 -97.1274
      56 -97.2961
```

The point-charge model gives +0.103 eV for the images. Beyond 5.99 Å the 29 far atoms' potentials differ from the model's by +0.073 V, with a scatter of 0.064 V. So E_corr = 0.103 − (−1)(0.073) = +0.176 eV.

E_defect − E_perfect = −1098.5235 − (−1105.9636) = 7.440 eV.

With the second sampling of k the same atoms gave this.

```
   1 F= -.10986113E+04 E0= -.10986113E+04  d E =-.459970E-26
```

There the difference is −1098.6113 − (−1106.0964) = 7.485 eV. The error bar is √(0.045² + 0.064² + 0.002²), which is rounded to 0.08 eV.

Against the pure elements, with E_F = 0, E_f = 7.440 + (0.176) − (−22.691) + (−24.341) + (−1)(2.960) = 3.01 ± 0.08 eV. It becomes 3.01 − (−0.18) + (−0.22) = 2.97 eV when fixed by the rival phases. The first start shown for this charge has a formation energy lower by 0.027 eV, and that one counts.

##### Charge −2

VASP printed this energy after each step of the relaxation, in eV, and then these last iterations.

```
   1 F= -.10929421E+04 E0= -.10929420E+04  d E =-.604488E-04  mag=     0.9988
   1 F= -.10936095E+04 E0= -.10936095E+04  d E =-.109361E+04  mag=     0.9991
   2 F= -.10940448E+04 E0= -.10940448E+04  d E =-.109404E+04  mag=     0.9997
   3 F= -.10940610E+04 E0= -.10940610E+04  d E =-.109406E+04  mag=     0.9999
   4 F= -.10942841E+04 E0= -.10942841E+04  d E =-.109428E+04  mag=     0.9998
   5 F= -.10943362E+04 E0= -.10943362E+04  d E =-.109434E+04  mag=     1.0000
   6 F= -.10943741E+04 E0= -.10943741E+04  d E =-.109437E+04  mag=     1.0000
   7 F= -.10943870E+04 E0= -.10943870E+04  d E =-.109439E+04  mag=     1.0000
   8 F= -.10943983E+04 E0= -.10943983E+04  d E =-.109440E+04  mag=     1.0000
   9 F= -.10944052E+04 E0= -.10944052E+04  d E =-.109441E+04  mag=     0.9999
  10 F= -.10944078E+04 E0= -.10944078E+04  d E =-.109441E+04  mag=     1.0000
  11 F= -.10944099E+04 E0= -.10944099E+04  d E =-.109441E+04  mag=     1.0000
  12 F= -.10944115E+04 E0= -.10944115E+04  d E =-.109441E+04  mag=     1.0000
  13 F= -.10944121E+04 E0= -.10944121E+04  d E =-.109441E+04  mag=     1.0000
  14 F= -.10944128E+04 E0= -.10944128E+04  d E =-.109441E+04  mag=     1.0000
   1 F= -.10944130E+04 E0= -.10944130E+04  d E =-.654821E-06  mag=     1.0000

       N       E                     dE             d eps       ncg     rms          rms(c)
DAV:   1    -0.109443766280E+04   -0.10944E+04   -0.94401E-01   936   0.190E+00    0.175E+00
DAV:   2    -0.109441873214E+04    0.18931E-01   -0.96110E-02  1104   0.938E-01    0.474E-01
DAV:   3    -0.109441326982E+04    0.54623E-02   -0.23193E-02   952   0.413E-01    0.261E-01
DAV:   4    -0.109441304819E+04    0.22163E-03   -0.87774E-03  1232   0.258E-01    0.141E-01
DAV:   5    -0.109441298287E+04    0.65317E-04   -0.17317E-03   960   0.156E-01    0.967E-02
DAV:   6    -0.109441297453E+04    0.83471E-05   -0.25083E-04   496   0.608E-02
   1 F= -.10944130E+04 E0= -.10944130E+04  d E =-.654821E-06  mag=     1.0000

  free  energy   TOTEN  =     -1094.41297453 eV
  energy  without entropy=    -1094.41297387  energy(sigma->0) =    -1094.41297420
```

It started from the perfect crystal's positions, slightly shaken. In 16 steps F fell by 1.47 eV, E0 ended at −1094.4130 eV, and the largest force ended at 0.020 eV/Å. The cell's moment is 1.00 μB. The relaxation and the second sampling of k took 27 min of wall time on 16 CPU cores.

Its atoms are Li 1 to 8, Ga 9 to 16, Pd 17 to 25 and I 26 to 56. These are the relaxed atoms nearest to the defect, and any others that moved far or hold much spin, with the moments that VASP found in their spheres.

| Atom | From the defect (Å) | Offset x, y, z (Å) | Moved (Å) | Moment (μB) |
|---|---|---|---|---|
| Pd25 (the defect's) | 0.00 | 0.00 0.00 0.00 | 0.51 | 0.01 |
| Ga13 | 2.49 | 0.10 0.16 −2.48 | 0.82 | 0.01 |
| Ga12 | 2.57 | −1.75 −1.86 −0.20 | 0.53 | 0.00 |
| Pd20 | 2.79 | −2.18 −0.03 −1.74 | 0.27 | 0.01 |
| Pd22 | 2.89 | −2.58 −0.03 1.28 | 0.15 | 0.01 |
| Li1 | 2.98 | 2.14 −2.04 −0.38 | 0.32 | 0.00 |
| I53 | 3.67 | 3.62 0.42 −0.44 | 0.36 | 0.02 |
| I55 | 3.87 | −1.75 2.43 2.44 | 0.16 | 0.00 |
| I29 | 3.91 | 2.20 −1.85 2.65 | 0.14 | 0.01 |
| I26 | 3.92 | −0.06 −3.91 −0.32 | 0.20 | 0.00 |
| I31 | 4.02 | −1.87 −2.10 2.88 | 0.03 | 0.00 |
| I35 | 4.13 | 1.72 −1.86 −3.26 | 0.03 | 0.00 |
| I49 | 4.13 | 2.19 2.25 2.69 | 0.16 | 0.01 |
| I44 | 4.20 | 1.65 2.25 −3.14 | 0.19 | 0.00 |
| Pd23 | 4.89 | −1.69 0.52 −4.56 | 0.35 | 0.01 |

These pairs are much closer than any of their kind in the perfect crystal: Li–Pd at 2.98 Å.

VASP's levels round the last filled one were these, in eV.

```
 spin component 1
 k-point     1 :       0.2300   -0.2300   -0.2500
  band No.  band energies     occupation
    206       2.9044      1.00000
    207       3.0537      1.00000
    208       3.0960      1.00000
    209       3.2295      1.00000
    210       3.2955      1.00000
    211       3.9647      0.99999
    212       4.3826      0.00000
    213       4.4384      0.00000
    214       4.6250      0.00000
    215       4.6812      0.00000
    216       4.7800      0.00000
    217       4.8307      0.00000
 spin component 2
 k-point     1 :       0.2300   -0.2300   -0.2500
  band No.  band energies     occupation
    205       2.8972      1.00000
    206       2.9392      1.00000
    207       3.0665      1.00000
    208       3.1069      1.00000
    209       3.2378      1.00000
    210       3.3053      1.00000
    211       4.0897      0.00001
    212       4.4255      0.00000
    213       4.4940      0.00000
    214       4.6690      0.00000
    215       4.7327      0.00000
    216       4.8263      0.00000
```

The mean potential at the atoms differs from the perfect cell's so that +0.005 eV is added to each, and the perfect cell's highest filled level, 3.185 eV, is taken away. The shares are from VASP's projections on the atoms.

| Spin | Band | Level (eV) | Filling | Atoms spanned | Largest shares |
|---|---|---|---|---|---|
| up | 210 | 0.12 | 1.00 | 6.6 | Pd20 26%, Pd23 22%, I54 16% |
| up | 211 | 0.78 | 1.00 | 18.9 | Pd18 10%, Pd19 10%, Pd24 10% |
| up | 212 | 1.20 | 0.00 | 29.9 | Pd17 7%, Pd19 7%, Pd18 6% |
| down | 210 | 0.12 | 1.00 | 6.7 | Pd20 26%, Pd23 21%, I54 16% |
| down | 211 | 0.91 | 0.00 | 20.2 | Pd18 10%, Pd19 10%, Pd24 9% |

The orbital that holds the electron, or part of it, spans 18.9 atoms and lies near the conduction band's edge, so the electron has gone to the band. From this start the defect doesn't localise that carrier, so this isn't counted as a charge state of its own. The carrier is taken as free, which leaves out any weaker binding.

##### Charge −3

VASP printed this energy after each step of the relaxation, in eV, and then these last iterations.

```
   1 F= -.10885586E+04 E0= -.10885586E+04  d E =-.150469E-12
   1 F= -.10894545E+04 E0= -.10894545E+04  d E =-.108945E+04
   2 F= -.10899792E+04 E0= -.10899792E+04  d E =-.108998E+04
   3 F= -.10900645E+04 E0= -.10900645E+04  d E =-.109006E+04
   4 F= -.10902875E+04 E0= -.10902875E+04  d E =-.109029E+04
   5 F= -.10903510E+04 E0= -.10903510E+04  d E =-.109035E+04
   6 F= -.10904127E+04 E0= -.10904127E+04  d E =-.109041E+04
   7 F= -.10904368E+04 E0= -.10904368E+04  d E =-.109044E+04
   8 F= -.10904613E+04 E0= -.10904613E+04  d E =-.109046E+04
   9 F= -.10904819E+04 E0= -.10904819E+04  d E =-.109048E+04
  10 F= -.10904855E+04 E0= -.10904855E+04  d E =-.109049E+04
  11 F= -.10905173E+04 E0= -.10905173E+04  d E =-.109052E+04
  12 F= -.10905315E+04 E0= -.10905315E+04  d E =-.109053E+04
  13 F= -.10905439E+04 E0= -.10905439E+04  d E =-.109054E+04
  14 F= -.10905473E+04 E0= -.10905473E+04  d E =-.109055E+04
  15 F= -.10905529E+04 E0= -.10905529E+04  d E =-.109055E+04
  16 F= -.10905571E+04 E0= -.10905571E+04  d E =-.109056E+04
  17 F= -.10905588E+04 E0= -.10905588E+04  d E =-.109056E+04
  18 F= -.10905608E+04 E0= -.10905608E+04  d E =-.109056E+04
   1 F= -.10905613E+04 E0= -.10905613E+04  d E =-.289545E-12

       N       E                     dE             d eps       ncg     rms          rms(c)
...
DAV:   2    -0.109058631422E+04    0.68774E-01   -0.59170E-01   608   0.248E+00    0.124E+00
DAV:   3    -0.109056373681E+04    0.22577E-01   -0.10241E-01   472   0.111E+00    0.726E-01
DAV:   4    -0.109056123682E+04    0.25000E-02   -0.51327E-02   616   0.707E-01    0.400E-01
DAV:   5    -0.109056125832E+04   -0.21504E-04   -0.14770E-02   568   0.396E-01    0.247E-01
DAV:   6    -0.109056133815E+04   -0.79832E-04   -0.24005E-03   568   0.142E-01    0.270E-01
DAV:   7    -0.109056126665E+04    0.71502E-04   -0.32110E-04   272   0.592E-02
   1 F= -.10905613E+04 E0= -.10905613E+04  d E =-.289545E-12

  free  energy   TOTEN  =     -1090.56126665 eV
  energy  without entropy=    -1090.56126665  energy(sigma->0) =    -1090.56126665
```

It started from the perfect crystal's positions, slightly shaken. In 20 steps F fell by 2.00 eV, E0 ended at −1090.5613 eV, and the largest force ended at 0.028 eV/Å. Its electrons are even in number, and this run had no unpaired spins. The relaxation and the second sampling of k took 45 min of wall time on 16 CPU cores.

Its atoms are Li 1 to 8, Ga 9 to 16, Pd 17 to 25 and I 26 to 56. These are the relaxed atoms nearest to the defect, and any others that moved far.

| Atom | From the defect (Å) | Offset x, y, z (Å) | Moved (Å) |
|---|---|---|---|
| Pd25 (the defect's) | 0.00 | 0.00 0.00 0.00 | 0.61 |
| Ga13 | 2.47 | −0.12 0.22 −2.45 | 0.75 |
| Ga12 | 2.61 | −1.91 −1.77 −0.11 | 0.64 |
| Li1 | 2.82 | 1.82 −2.12 −0.39 | 0.50 |
| Pd20 | 2.84 | −2.36 0.11 −1.59 | 0.21 |
| I53 | 2.88 | 2.83 0.46 −0.27 | 0.87 |
| Pd22 | 3.05 | −2.74 0.04 1.35 | 0.09 |
| I29 | 3.87 | 1.81 −1.88 2.86 | 0.27 |
| I26 | 3.92 | −0.35 −3.90 −0.22 | 0.26 |
| I35 | 4.01 | 1.40 −1.85 −3.27 | 0.13 |
| I55 | 4.16 | −2.09 2.55 2.54 | 0.13 |
| I44 | 4.17 | 1.35 2.35 −3.17 | 0.11 |
| I49 | 4.19 | 1.81 2.37 2.93 | 0.26 |
| I31 | 4.23 | −2.19 −2.06 2.98 | 0.03 |
| Ga14 | 4.58 | 3.38 0.26 3.07 | 0.42 |
| Pd23 | 4.93 | −2.03 0.61 −4.45 | 0.31 |
| Pd18 | 5.15 | 4.99 −0.08 1.27 | 0.71 |
| I51 | 5.52 | −4.26 −3.51 −0.16 | 0.31 |
| Pd24 | 6.72 | 6.50 −0.26 −1.68 | 0.34 |
| Pd19 | 7.97 | 6.50 0.78 −4.55 | 0.38 |

These pairs are much closer than any of their kind in the perfect crystal: Li–Pd at 2.82 Å.

VASP's levels round the last filled one were these, in eV.

```
 k-point     1 :       0.2300   -0.2300   -0.2500
  band No.  band energies     occupation
    206       2.9583      2.00000
    207       3.0134      2.00000
    208       3.0702      2.00000
    209       3.2113      2.00000
    210       3.2577      2.00000
    211       3.7357      2.00000
    212       4.3539      0.00000
    213       4.4354      0.00000
    214       4.6522      0.00000
    215       4.7245      0.00000
    216       4.7601      0.00000
    217       4.9330      0.00000
```

The mean potential at the atoms differs from the perfect cell's so that −0.023 eV is added to each, and the perfect cell's highest filled level, 3.185 eV, is taken away. The shares are from VASP's projections on the atoms.

| Band | Level (eV) | Filling | Atoms spanned | Largest shares |
|---|---|---|---|---|
| 211 | 0.53 | 1.00 | 17.4 | Pd18 11%, Pd19 10%, Pd21 10% |
| 212 | 1.15 | 0.00 | 25.9 | Pd17 9%, Pd20 7%, Ga10 6% |

VASP's potentials at the atoms were these, in eV.

```
       1 -28.4538       2 -28.8766       3 -28.8341       4 -28.7951       5 -28.7262
       6 -28.7284       7 -28.8170       8 -28.7495       9 -71.5932      10 -71.9346
      11 -71.6849      12 -71.6522      13 -71.5353      14 -71.8104      15 -71.8634
      16 -71.4995      17 -81.6695      18 -81.1786      19 -81.3736      20 -81.4070
      21 -81.4811      22 -81.4099      23 -81.2268      24 -81.3520      25 -80.6016
      26 -97.3304      27 -97.2191      28 -97.1754      29 -97.1143      30 -97.0824
      31 -97.2187      32 -97.2900      33 -97.3800      34 -97.2973      35 -97.1131
      36 -97.1691      37 -97.1296      38 -97.3598      39 -97.0047      40 -97.1082
      41 -97.0984      42 -96.9999      43 -97.1454      44 -97.1274      45 -97.2263
      46 -97.3197      47 -97.1731      48 -97.0419      49 -97.2161      50 -97.1480
      51 -96.6496      52 -97.2246      53 -97.1828      54 -96.8020      55 -97.2298
      56 -97.1436
```

The point-charge model gives +0.927 eV for the images. Beyond 5.99 Å the 28 far atoms' potentials differ from the model's by −0.160 V, with a scatter of 0.216 V. So E_corr = 0.927 − (−3)(−0.160) = +0.447 eV.

E_defect − E_perfect = −1090.5613 − (−1105.9636) = 15.402 eV.

With the second sampling of k the same atoms gave this.

```
   1 F= -.10905709E+04 E0= -.10905709E+04  d E =-.232944E-16
```

There the difference is −1090.5709 − (−1106.0964) = 15.526 eV. The error bar is √(0.123² + 0.648² + 0.001²), which is rounded to 0.66 eV.

Against the pure elements, with E_F = 0, E_f = 15.402 + (0.447) − (−22.691) + (−24.341) + (−3)(2.960) = 5.32 ± 0.66 eV. It becomes 5.32 − (−0.18) + (−0.22) = 5.29 eV when fixed by the rival phases.

##### Its transition levels

Its lowest states cross where E_F = (2.07 − (1.51))/1 = 0.57 eV, from +1 to 0, E_F = (2.98 − (2.07))/1 = 0.91 eV, from 0 to −1 and E_F = (5.32 − (2.98))/2 = 1.17 eV, from −1 to −3.

#### The I vacancy, on site I2

##### Charge +1

VASP printed this energy after each step of the relaxation, in eV, and then these last iterations.

```
   1 F= -.10832124E+04 E0= -.10832124E+04  d E =-.203201E-11
   1 F= -.10835167E+04 E0= -.10835167E+04  d E =-.108352E+04
   2 F= -.10836022E+04 E0= -.10836022E+04  d E =-.108360E+04
   3 F= -.10836276E+04 E0= -.10836276E+04  d E =-.108363E+04
   4 F= -.10836448E+04 E0= -.10836448E+04  d E =-.108364E+04
   5 F= -.10836534E+04 E0= -.10836534E+04  d E =-.108365E+04
   6 F= -.10836577E+04 E0= -.10836577E+04  d E =-.108366E+04
   7 F= -.10836597E+04 E0= -.10836597E+04  d E =-.108366E+04
   8 F= -.10836604E+04 E0= -.10836604E+04  d E =-.108366E+04
   9 F= -.10836611E+04 E0= -.10836611E+04  d E =-.108366E+04
   1 F= -.10836615E+04 E0= -.10836615E+04  d E =-.606775E-22

       N       E                     dE             d eps       ncg     rms          rms(c)
DAV:   1    -0.108370859243E+04   -0.10837E+04   -0.27222E+00   464   0.347E+00    0.263E+00
DAV:   2    -0.108367565520E+04    0.32937E-01   -0.25458E-01   560   0.162E+00    0.835E-01
DAV:   3    -0.108366265769E+04    0.12998E-01   -0.47105E-02   456   0.672E-01    0.499E-01
DAV:   4    -0.108366142315E+04    0.12345E-02   -0.26181E-02   568   0.456E-01    0.250E-01
DAV:   5    -0.108366150149E+04   -0.78344E-04   -0.66259E-03   552   0.291E-01    0.217E-01
DAV:   6    -0.108366146294E+04    0.38553E-04   -0.88603E-04   424   0.107E-01
   1 F= -.10836615E+04 E0= -.10836615E+04  d E =-.606775E-22

  free  energy   TOTEN  =     -1083.66146294 eV
  energy  without entropy=    -1083.66146294  energy(sigma->0) =    -1083.66146294
```

At this charge every ion could keep its nominal one. It started from the perfect crystal's positions, slightly shaken. In 11 steps F fell by 0.45 eV, E0 ended at −1083.6615 eV, and the largest force ended at 0.023 eV/Å. Its electrons are even in number, and this run had no unpaired spins. The relaxation and the second sampling of k took 12 min of wall time on 16 CPU cores.

Its atoms are Li 1 to 8, Ga 9 to 16, Pd 17 to 24 and I 25 to 55. These are the relaxed atoms nearest to the defect, and any others that moved far.

| Atom | From the defect (Å) | Offset x, y, z (Å) | Moved (Å) |
|---|---|---|---|
| Pd20 | 3.02 | −2.25 −0.53 −1.94 | 0.38 |
| Pd22 | 3.13 | −2.73 −0.70 1.36 | 0.21 |
| Li1 | 3.20 | 2.14 −2.37 −0.10 | 0.24 |
| Ga13 | 3.33 | −0.11 −0.31 −3.32 | 0.17 |
| Ga12 | 3.53 | −2.45 −2.53 −0.29 | 0.21 |
| I54 | 3.64 | −1.86 1.81 2.55 | 0.23 |
| I43 | 3.75 | 1.54 1.69 −2.97 | 0.24 |
| I52 | 3.87 | 3.86 −0.02 −0.31 | 0.07 |
| I48 | 4.03 | 2.25 1.72 2.86 | 0.02 |
| I25 | 4.11 | −0.31 −4.10 −0.13 | 0.16 |
| I34 | 4.14 | 1.62 −2.29 −3.05 | 0.13 |
| I41 | 4.23 | −0.24 4.22 −0.16 | 0.03 |
| I28 | 4.31 | 2.26 −2.32 2.84 | 0.02 |
| I30 | 4.40 | −1.90 −2.54 3.06 | 0.09 |

VASP's levels round the last filled one were these, in eV.

```
 k-point     1 :       0.2300   -0.2300   -0.2500
  band No.  band energies     occupation
    199       2.6600      2.00000
    200       2.7245      2.00000
    201       2.7634      2.00000
    202       2.8023      2.00000
    203       2.8727      2.00000
    204       2.9732      2.00000
    205       3.7937      0.00000
    206       4.1772      0.00000
    207       4.3803      0.00000
    208       4.4335      0.00000
    209       4.5638      0.00000
    210       4.6317      0.00000
```

The mean potential at the atoms differs from the perfect cell's so that +0.211 eV is added to each, and the perfect cell's highest filled level, 3.185 eV, is taken away. The shares are from VASP's projections on the atoms.

| Band | Level (eV) | Filling | Atoms spanned | Largest shares |
|---|---|---|---|---|
| 204 | 0.00 | 1.00 | 16.4 | Pd24 12%, Pd19 10%, Pd18 8% |
| 205 | 0.82 | 0.00 | 14.9 | Pd20 14%, Pd22 12%, Pd17 9% |

VASP's potentials at the atoms were these, in eV.

```
       1 -28.8767       2 -28.8259       3 -28.7527       4 -28.8198       5 -28.7881
       6 -28.7962       7 -28.7292       8 -28.8782       9 -71.9711      10 -72.1899
      11 -71.9830      12 -71.9784      13 -72.0580      14 -71.9361      15 -72.0760
      16 -71.9701      17 -82.1099      18 -81.7647      19 -81.8199      20 -81.9419
      21 -81.8099      22 -81.8290      23 -81.8681      24 -81.7793      25 -97.2119
      26 -97.3421      27 -97.2801      28 -97.2157      29 -97.3164      30 -97.3706
      31 -97.3216      32 -97.5375      33 -97.3461      34 -97.3037      35 -97.2756
      36 -97.2329      37 -97.5567      38 -97.3275      39 -97.3042      40 -97.6456
      41 -97.2340      42 -97.2545      43 -97.2741      44 -97.3450      45 -97.2868
      46 -97.6410      47 -97.3337      48 -97.1851      49 -97.2561      50 -97.2105
      51 -97.3119      52 -97.3161      53 -97.6983      54 -97.4534      55 -97.3219
```

The point-charge model gives +0.103 eV for the images. Beyond 5.99 Å the 29 far atoms' potentials differ from the model's by +0.243 V, with a scatter of 0.066 V. So E_corr = 0.103 − (+1)(0.243) = −0.140 eV.

E_defect − E_perfect = −1083.6615 − (−1105.9636) = 22.302 eV.

With the second sampling of k the same atoms gave this.

```
   1 F= -.10837572E+04 E0= -.10837572E+04  d E =-.837395E-17
```

There the difference is −1083.7572 − (−1106.0964) = 22.339 eV. The error bar is √(0.037² + 0.066² + 0.001²), which is rounded to 0.08 eV.

Against the pure elements, with E_F = 0, E_f = 22.302 + (−0.140) + (−24.341) + (+1)(2.960) = 0.78 ± 0.08 eV. It becomes 0.78 + (−0.22) = 0.57 eV when fixed by the rival phases.

##### Charge 0

VASP printed this energy after each step of the relaxation, in eV, and then these last iterations.

```
   1 F= -.10796648E+04 E0= -.10796648E+04  d E =-.145007E-22  mag=     1.0000
   1 F= -.10799547E+04 E0= -.10799547E+04  d E =-.107995E+04  mag=     1.0000
   2 F= -.10799969E+04 E0= -.10799969E+04  d E =-.108000E+04  mag=     1.0000
   3 F= -.10800078E+04 E0= -.10800078E+04  d E =-.108001E+04  mag=     1.0000
   4 F= -.10800117E+04 E0= -.10800117E+04  d E =-.108001E+04  mag=     1.0000
   1 F= -.10800134E+04 E0= -.10800134E+04  d E =-.407592E-21  mag=     1.0000

       N       E                     dE             d eps       ncg     rms          rms(c)
...
DAV:   2    -0.108003887416E+04    0.79296E-01   -0.55894E-01  1136   0.237E+00    0.113E+00
DAV:   3    -0.108001661249E+04    0.22262E-01   -0.10852E-01   924   0.116E+00    0.620E-01
DAV:   4    -0.108001358852E+04    0.30240E-02   -0.43103E-02  1120   0.690E-01    0.368E-01
DAV:   5    -0.108001325070E+04    0.33782E-03   -0.12518E-02  1152   0.347E-01    0.181E-01
DAV:   6    -0.108001342973E+04   -0.17903E-03   -0.26372E-03  1144   0.139E-01    0.222E-01
DAV:   7    -0.108001337479E+04    0.54938E-04   -0.23646E-04   536   0.682E-02
   1 F= -.10800134E+04 E0= -.10800134E+04  d E =-.407592E-21  mag=     1.0000

  free  energy   TOTEN  =     -1080.01337479 eV
  energy  without entropy=    -1080.01337479  energy(sigma->0) =    -1080.01337479
```

It has 1 electron more than the nominal charges would give. It started from PET-MAD's structure, with the bonds round one or two ions bent to hold the extra charge, slightly shaken. In 6 steps F fell by 0.35 eV, E0 ended at −1080.0134 eV, and the largest force ended at 0.030 eV/Å. The cell's moment is 1.00 μB. The relaxation and the second sampling of k took 15 min of wall time on 16 CPU cores.

Its atoms are Li 1 to 8, Ga 9 to 16, Pd 17 to 24 and I 25 to 55. These are the relaxed atoms nearest to the defect, and any others that moved far or hold much spin, with the moments that VASP found in their spheres.

| Atom | From the defect (Å) | Offset x, y, z (Å) | Moved (Å) | Moment (μB) |
|---|---|---|---|---|
| Pd20 | 2.90 | −2.26 −0.50 −1.75 | 0.28 | 0.17 |
| Ga13 | 3.06 | −0.15 −0.32 −3.04 | 0.18 | 0.04 |
| Pd22 | 3.12 | −2.74 −0.63 1.37 | 0.19 | 0.07 |
| Li1 | 3.24 | 2.16 −2.42 −0.17 | 0.27 | 0.00 |
| Ga12 | 3.34 | −2.24 −2.47 −0.22 | 0.13 | 0.04 |
| I54 | 3.66 | −1.83 1.87 2.55 | 0.20 | 0.02 |
| I43 | 3.75 | 1.55 1.71 −2.96 | 0.25 | 0.02 |
| I52 | 3.86 | 3.85 −0.03 −0.33 | 0.07 | 0.00 |
| I48 | 4.00 | 2.24 1.71 2.84 | 0.03 | 0.00 |
| I34 | 4.18 | 1.63 −2.30 −3.09 | 0.09 | 0.01 |
| I25 | 4.19 | −0.20 −4.19 −0.15 | 0.08 | 0.02 |
| I41 | 4.24 | −0.23 4.23 −0.17 | 0.03 | 0.00 |
| I28 | 4.30 | 2.26 −2.34 2.82 | 0.00 | 0.00 |
| I30 | 4.39 | −1.92 −2.54 3.03 | 0.08 | 0.03 |
| I53 | 5.01 | −2.56 −2.66 −3.39 | 0.09 | 0.11 |

VASP's levels round the last filled one were these, in eV.

```
 spin component 1
 k-point     1 :       0.2300   -0.2300   -0.2500
  band No.  band energies     occupation
    200       2.7260      1.00000
    201       2.7642      1.00000
    202       2.8258      1.00000
    203       2.8626      1.00000
    204       2.9419      1.00000
    205       3.4730      1.00000
    206       4.1186      0.00000
    207       4.3396      0.00000
    208       4.3947      0.00000
    209       4.5342      0.00000
    210       4.5829      0.00000
    211       4.6442      0.00000
 spin component 2
 k-point     1 :       0.2300   -0.2300   -0.2500
  band No.  band energies     occupation
    199       2.7152      1.00000
    200       2.7439      1.00000
    201       2.7867      1.00000
    202       2.8491      1.00000
    203       2.8917      1.00000
    204       2.9626      1.00000
    205       3.7504      0.00000
    206       4.1553      0.00000
    207       4.3852      0.00000
    208       4.4292      0.00000
    209       4.5470      0.00000
    210       4.5931      0.00000
```

The mean potential at the atoms differs from the perfect cell's so that +0.188 eV is added to each, and the perfect cell's highest filled level, 3.185 eV, is taken away. The shares are from VASP's projections on the atoms.

| Spin | Band | Level (eV) | Filling | Atoms spanned | Largest shares |
|---|---|---|---|---|---|
| up | 205 | 0.48 | 1.00 | 11.5 | Pd20 20%, I53 12%, Pd22 11% |
| up | 206 | 1.12 | 0.00 | 28.4 | Pd18 6%, Pd21 6%, Pd20 6% |
| down | 204 | −0.03 | 1.00 | 18.3 | Pd23 16%, I40 7%, Pd24 5% |
| down | 205 | 0.75 | 0.00 | 10.9 | Pd20 22%, I53 11%, Pd22 10% |

E_defect − E_perfect = −1080.0134 − (−1105.9636) = 25.950 eV.

With the second sampling of k the same atoms gave this.

```
   1 F= -.10801268E+04 E0= -.10801268E+04  d E =-.400072E-17  mag=     0.9999
```

There the difference is −1080.1268 − (−1106.0964) = 25.970 eV. The error bar is √(0.019² + 0.001²), which is rounded to 0.02 eV.

Against the pure elements, with E_F = 0, E_f = 25.950 + (−24.341) = 1.61 ± 0.02 eV. It becomes 1.61 + (−0.22) = 1.39 eV when fixed by the rival phases.

##### Charge −1

VASP printed this energy after each step of the relaxation, in eV, and then these last iterations.

```
   1 F= -.10750223E+04 E0= -.10750223E+04  d E =-.612846E-11  mag=     0.0008
   1 F= -.10761054E+04 E0= -.10761054E+04  d E =-.107611E+04  mag=     0.0000
   2 F= -.10762962E+04 E0= -.10762962E+04  d E =-.107630E+04  mag=     0.0000
   3 F= -.10763583E+04 E0= -.10763583E+04  d E =-.107636E+04  mag=    -0.0000
   4 F= -.10763901E+04 E0= -.10763901E+04  d E =-.107639E+04  mag=     0.0000
   5 F= -.10764089E+04 E0= -.10764089E+04  d E =-.107641E+04  mag=    -0.0000
   6 F= -.10764199E+04 E0= -.10764199E+04  d E =-.107642E+04  mag=     0.0000
   7 F= -.10764264E+04 E0= -.10764264E+04  d E =-.107643E+04  mag=     0.0000
   8 F= -.10764304E+04 E0= -.10764304E+04  d E =-.107643E+04  mag=     0.0000
   9 F= -.10764326E+04 E0= -.10764326E+04  d E =-.107643E+04  mag=     0.0000
  10 F= -.10764337E+04 E0= -.10764337E+04  d E =-.107643E+04  mag=     0.0000
  11 F= -.10764340E+04 E0= -.10764340E+04  d E =-.107643E+04  mag=     0.0000
  12 F= -.10764346E+04 E0= -.10764346E+04  d E =-.107643E+04  mag=    -0.0000
   1 F= -.10764346E+04 E0= -.10764346E+04  d E =-.252319E-13  mag=     0.0000

       N       E                     dE             d eps       ncg     rms          rms(c)
...
DAV:   2    -0.107645743577E+04    0.57477E-01   -0.52562E-01  1232   0.207E+00    0.101E+00
DAV:   3    -0.107643628189E+04    0.21154E-01   -0.87370E-02   928   0.797E-01    0.618E-01
DAV:   4    -0.107643472261E+04    0.15593E-02   -0.40309E-02  1120   0.539E-01    0.310E-01
DAV:   5    -0.107643470711E+04    0.15502E-04   -0.92070E-03  1104   0.360E-01    0.256E-01
DAV:   6    -0.107643470080E+04    0.63040E-05   -0.14569E-03  1072   0.123E-01    0.213E-01
DAV:   7    -0.107643463947E+04    0.61329E-04   -0.33206E-04   576   0.713E-02
   1 F= -.10764346E+04 E0= -.10764346E+04  d E =-.252319E-13  mag=     0.0000

  free  energy   TOTEN  =     -1076.43463947 eV
  energy  without entropy=    -1076.43463947  energy(sigma->0) =    -1076.43463947
```

It has 2 electrons more than the nominal charges would give. It started from the perfect crystal's positions, with the bonds round one or two ions bent to hold the extra charge, slightly shaken. In 14 steps F fell by 1.41 eV, E0 ended at −1076.4346 eV, and the largest force ended at 0.030 eV/Å. The cell's moment is 0.00 μB. The relaxation and the second sampling of k took 22 min of wall time on 16 CPU cores.

Its atoms are Li 1 to 8, Ga 9 to 16, Pd 17 to 24 and I 25 to 55. These are the relaxed atoms nearest to the defect, and any others that moved far or hold much spin, with the moments that VASP found in their spheres.

| Atom | From the defect (Å) | Offset x, y, z (Å) | Moved (Å) | Moment (μB) |
|---|---|---|---|---|
| Pd20 | 2.71 | −2.23 −0.24 −1.52 | 0.46 | 0.00 |
| Ga13 | 2.74 | −0.16 −0.29 −2.72 | 0.47 | 0.00 |
| Pd22 | 3.12 | −2.75 −0.64 1.34 | 0.18 | 0.00 |
| Ga12 | 3.22 | −2.14 −2.38 −0.38 | 0.34 | 0.00 |
| Li1 | 3.27 | 2.14 −2.47 −0.20 | 0.29 | 0.00 |
| I54 | 3.66 | −1.83 1.88 2.54 | 0.19 | 0.00 |
| I43 | 3.82 | 1.58 1.75 −3.01 | 0.20 | 0.00 |
| I52 | 3.84 | 3.83 −0.05 −0.35 | 0.08 | 0.00 |
| I48 | 3.94 | 2.20 1.70 2.79 | 0.07 | 0.00 |
| I34 | 4.17 | 1.64 −2.27 −3.08 | 0.12 | 0.00 |
| I25 | 4.22 | −0.19 −4.21 −0.19 | 0.09 | 0.00 |
| I41 | 4.24 | −0.21 4.23 −0.20 | 0.06 | 0.00 |
| I28 | 4.31 | 2.26 −2.36 2.80 | 0.02 | 0.00 |
| I30 | 4.43 | −1.98 −2.58 3.01 | 0.05 | 0.00 |

VASP's levels round the last filled one were these, in eV. The second spin's were the same.

```
 spin component 1
 k-point     1 :       0.2300   -0.2300   -0.2500
  band No.  band energies     occupation
    200       2.7855      1.00000
    201       2.8112      1.00000
    202       2.8881      1.00000
    203       2.9546      1.00000
    204       3.0534      1.00000
    205       3.3737      1.00000
    206       4.0922      0.00000
    207       4.3384      0.00000
    208       4.3974      0.00000
    209       4.4958      0.00000
    210       4.5512      0.00000
    211       4.6667      0.00000
```

The mean potential at the atoms differs from the perfect cell's so that +0.161 eV is added to each, and the perfect cell's highest filled level, 3.185 eV, is taken away. The shares are from VASP's projections on the atoms.

| Band | Level (eV) | Filling | Atoms spanned | Largest shares |
|---|---|---|---|---|
| 205 | 0.35 | 1.00 | 9.1 | Pd20 24%, I53 14%, Pd22 12% |
| 206 | 1.07 | 0.00 | 23.4 | Pd18 8%, Pd21 8%, Pd24 8% |

VASP's potentials at the atoms were these, in eV.

```
       1 -28.9517       2 -28.9137       3 -28.7722       4 -28.8985       5 -28.8464
       6 -28.8011       7 -28.8566       8 -28.8702       9 -72.1350      10 -71.9084
      11 -72.1224      12 -71.5273      13 -71.5141      14 -72.0798      15 -71.9404
      16 -72.1678      17 -81.7261      18 -81.9220      19 -81.9592      20 -81.3301
      21 -81.9233      22 -81.3215      23 -81.4882      24 -81.9312      25 -97.1638
      26 -97.2794      27 -97.3750      28 -97.3062      29 -97.5037      30 -97.0946
      31 -97.4708      32 -97.5733      33 -97.2870      34 -97.1753      35 -97.4465
      36 -97.3144      37 -97.4253      38 -97.5002      39 -97.4109      40 -97.0907
      41 -97.4005      42 -97.2810      43 -97.1061      44 -97.2250      45 -97.4587
      46 -97.4121      47 -97.4763      48 -97.2668      49 -97.3782      50 -96.9763
      51 -97.3346      52 -97.4798      53 -96.7870      54 -97.1638      55 -97.4347
```

The point-charge model gives +0.103 eV for the images. Beyond 5.99 Å the 29 far atoms' potentials differ from the model's by +0.206 V, with a scatter of 0.047 V. So E_corr = 0.103 − (−1)(0.206) = +0.309 eV.

E_defect − E_perfect = −1076.4346 − (−1105.9636) = 29.529 eV.

With the second sampling of k the same atoms gave this.

```
   1 F= -.10765532E+04 E0= -.10765532E+04  d E =-.438117E-18  mag=     0.0000
```

There the difference is −1076.5532 − (−1106.0964) = 29.543 eV. The error bar is √(0.014² + 0.047² + 0.001²), which is rounded to 0.05 eV.

Against the pure elements, with E_F = 0, E_f = 29.529 + (0.309) + (−24.341) + (−1)(2.960) = 2.54 ± 0.05 eV. It becomes 2.54 + (−0.22) = 2.32 eV when fixed by the rival phases.

##### Its transition levels

Its lowest states cross where E_F = (1.61 − (0.78))/1 = 0.83 eV, from +1 to 0 and E_F = (2.54 − (1.61))/1 = 0.93 eV, from 0 to −1.

#### The I interstitial, from void 7

##### Charge +1, started with one Ga oxidised by two

VASP printed this energy after each step of the relaxation, in eV, and then these last iterations.

```
   1 F= -.11204107E+04 E0= -.11204107E+04  d E =-.159710E-10
   1 F= -.11286609E+04 E0= -.11286609E+04  d E =-.112866E+04
   2 F= -.11307482E+04 E0= -.11307482E+04  d E =-.113075E+04
   3 F= -.11317816E+04 E0= -.11317816E+04  d E =-.113178E+04
   4 F= -.11322779E+04 E0= -.11322779E+04  d E =-.113228E+04
   5 F= -.11324049E+04 E0= -.11324049E+04  d E =-.113240E+04
   6 F= -.11324772E+04 E0= -.11324772E+04  d E =-.113248E+04
   7 F= -.11325128E+04 E0= -.11325128E+04  d E =-.113251E+04
   8 F= -.11325427E+04 E0= -.11325427E+04  d E =-.113254E+04
   9 F= -.11325612E+04 E0= -.11325612E+04  d E =-.113256E+04
  10 F= -.11325707E+04 E0= -.11325707E+04  d E =-.113257E+04
  11 F= -.11325799E+04 E0= -.11325799E+04  d E =-.113258E+04
  12 F= -.11325867E+04 E0= -.11325867E+04  d E =-.113259E+04
  13 F= -.11325918E+04 E0= -.11325918E+04  d E =-.113259E+04
  14 F= -.11325948E+04 E0= -.11325948E+04  d E =-.113259E+04
  15 F= -.11325971E+04 E0= -.11325971E+04  d E =-.113260E+04
  16 F= -.11325986E+04 E0= -.11325986E+04  d E =-.113260E+04
  17 F= -.11325995E+04 E0= -.11325995E+04  d E =-.113260E+04
  18 F= -.11326002E+04 E0= -.11326002E+04  d E =-.113260E+04
   1 F= -.11326005E+04 E0= -.11326005E+04  d E =-.234231E-19

       N       E                     dE             d eps       ncg     rms          rms(c)
DAV:   1    -0.113264056332E+04   -0.11326E+04   -0.27673E+00   464   0.347E+00    0.265E+00
DAV:   2    -0.113261106347E+04    0.29500E-01   -0.24931E-01   600   0.174E+00    0.795E-01
DAV:   3    -0.113260078548E+04    0.10278E-01   -0.48340E-02   480   0.608E-01    0.410E-01
DAV:   4    -0.113260037940E+04    0.40607E-03   -0.19484E-02   632   0.391E-01    0.229E-01
DAV:   5    -0.113260047321E+04   -0.93809E-04   -0.35419E-03   488   0.203E-01    0.181E-01
DAV:   6    -0.113260049138E+04   -0.18167E-04   -0.47557E-04   360   0.762E-02
   1 F= -.11326005E+04 E0= -.11326005E+04  d E =-.234231E-19

  free  energy   TOTEN  =     -1132.60049138 eV
  energy  without entropy=    -1132.60049138  energy(sigma->0) =    -1132.60049138
```

It has 2 holes more than the nominal charges would give. It started from the atoms of charge 0, with that cation's neighbours drawn in. In 20 steps F fell by 12.19 eV, E0 ended at −1132.6005 eV, and the largest force ended at 0.034 eV/Å. Its electrons are even in number, and this run had no unpaired spins. The relaxation and the second sampling of k took 118 min of wall time on 16 CPU cores.

Its atoms are Li 1 to 8, Ga 9 to 16, Pd 17 to 24 and I 25 to 57. These are the relaxed atoms nearest to the defect, and any others that moved far.

| Atom | From the defect (Å) | Offset x, y, z (Å) | Moved (Å) |
|---|---|---|---|
| I57 (the defect's) | 0.00 | 0.00 0.00 0.00 |  |
| Ga14 | 2.72 | 2.03 −1.79 −0.21 | 0.48 |
| I49 | 2.88 | 1.04 1.88 −1.92 | 2.11 |
| Li8 | 2.98 | 0.04 0.48 2.94 | 0.30 |
| I40 | 3.70 | −1.92 −1.78 2.61 | 0.17 |
| I28 | 3.76 | 0.31 −3.74 −0.28 | 0.38 |
| I45 | 3.86 | −1.92 −1.10 −3.16 | 0.09 |
| I31 | 3.93 | 1.94 −1.79 2.91 | 0.15 |
| I55 | 3.96 | −3.82 0.95 −0.49 | 0.08 |
| Li6 | 4.07 | 2.35 3.32 0.08 | 0.60 |
| I42 | 4.23 | 2.13 2.48 2.68 | 0.15 |
| I53 | 4.26 | 1.96 −1.27 −3.55 | 0.27 |
| I52 | 4.28 | −2.11 2.54 2.73 | 0.10 |
| Pd21 | 4.33 | 3.96 −1.23 1.22 | 0.20 |
| I51 | 5.72 | 2.16 3.57 −3.91 | 0.69 |

These pairs are much closer than any of their kind in the perfect crystal: I–I at 2.85 Å and I–I at 2.88 Å.

VASP's levels round the last filled one were these, in eV.

```
 k-point     1 :       0.2300   -0.2300   -0.2500
  band No.  band energies     occupation
    206       3.1437      2.00000
    207       3.2032      2.00000
    208       3.2693      2.00000
    209       3.2789      2.00000
    210       3.3128      2.00000
    211       3.4307      2.00000
    212       4.5074      0.00000
    213       4.6546      0.00000
    214       4.7855      0.00000
    215       4.8568      0.00000
    216       4.9935      0.00000
    217       5.0255      0.00000
```

The mean potential at the atoms differs from the perfect cell's so that −0.207 eV is added to each, and the perfect cell's highest filled level, 3.185 eV, is taken away. The shares are from VASP's projections on the atoms.

| Band | Level (eV) | Filling | Atoms spanned | Largest shares |
|---|---|---|---|---|
| 211 | 0.04 | 1.00 | 24.8 | Pd19 8%, Pd24 8%, I31 6% |
| 212 | 1.12 | 0.00 | 27.2 | Pd22 8%, Ga12 8%, Pd20 6% |

VASP's potentials at the atoms were these, in eV.

```
       1 -28.4111       2 -28.1541       3 -28.2580       4 -28.3859       5 -28.3296
       6 -28.2043       7 -28.2993       8 -28.3310       9 -71.4950      10 -71.5523
      11 -71.6024      12 -71.7604      13 -71.6155      14 -71.6232      15 -71.5555
      16 -71.5326      17 -81.4144      18 -81.4204      19 -81.3525      20 -81.5015
      21 -81.3886      22 -81.4982      23 -81.4746      24 -81.3838      25 -97.0209
      26 -96.7895      27 -96.8184      28 -96.9164      29 -96.8473      30 -97.1539
      31 -96.9412      32 -97.0000      33 -96.8084      34 -96.8534      35 -96.7654
      36 -96.8253      37 -96.8185      38 -96.9459      39 -96.9013      40 -97.0325
      41 -96.7736      42 -96.9562      43 -96.9115      44 -96.8394      45 -97.0683
      46 -96.9246      47 -96.9890      48 -96.8435      49 -97.7101      50 -96.7869
      51 -97.7015      52 -96.8331      53 -96.9861      54 -96.9758      55 -97.0073
      56 -96.9463      57 -97.5993
```

The point-charge model gives +0.103 eV for the images. Beyond 5.99 Å the 29 far atoms' potentials differ from the model's by −0.211 V, with a scatter of 0.079 V. So E_corr = 0.103 − (+1)(−0.211) = +0.314 eV.

E_defect − E_perfect = −1132.6005 − (−1105.9636) = −26.637 eV.

With the second sampling of k the same atoms gave this.

```
   1 F= -.11327173E+04 E0= -.11327173E+04  d E =-.168815E-16
```

There the difference is −1132.7173 − (−1106.0964) = −26.621 eV. The error bar is √(0.016² + 0.079² + 0.001²), which is rounded to 0.08 eV.

Against the pure elements, with E_F = 0, E_f = −26.637 + (0.314) − (−24.341) + (+1)(2.960) = 0.98 ± 0.08 eV. It becomes 0.98 − (−0.22) = 1.19 eV when fixed by the rival phases.

Another start ended at nearly the same energy, in 18 min of wall time on 16 CPU cores.

```
1 F= -.11325961E+04 E0= -.11325961E+04  d E =-.292751E-19  mag=    -0.0000
```

##### Charge 0, from the atoms of charge −1

VASP printed this energy after each step of the relaxation, in eV, and then these last iterations.

```
   1 F= -.11279376E+04 E0= -.11279376E+04  d E =-.107271E-04  mag=     1.0000
   1 F= -.11280131E+04 E0= -.11280131E+04  d E =-.112801E+04  mag=     1.0010
   2 F= -.11280482E+04 E0= -.11280482E+04  d E =-.112805E+04  mag=     0.9998
   3 F= -.11280972E+04 E0= -.11280972E+04  d E =-.112810E+04  mag=     1.0004
   4 F= -.11281624E+04 E0= -.11281624E+04  d E =-.112816E+04  mag=     1.0003
   5 F= -.11282307E+04 E0= -.11282307E+04  d E =-.112823E+04  mag=     1.0001
   6 F= -.11283111E+04 E0= -.11283111E+04  d E =-.112831E+04  mag=     0.9991
   7 F= -.11282882E+04 E0= -.11282882E+04  d E =-.112829E+04  mag=     1.0006
   8 F= -.11283585E+04 E0= -.11283585E+04  d E =-.112836E+04  mag=     1.0001
   9 F= -.11283683E+04 E0= -.11283683E+04  d E =-.112837E+04  mag=     1.0000
  10 F= -.11283770E+04 E0= -.11283770E+04  d E =-.112838E+04  mag=     1.0001
  11 F= -.11283804E+04 E0= -.11283804E+04  d E =-.112838E+04  mag=     1.0000
  12 F= -.11283821E+04 E0= -.11283821E+04  d E =-.112838E+04  mag=     0.9999
   1 F= -.11283830E+04 E0= -.11283830E+04  d E =-.566750E-14  mag=     1.0000

       N       E                     dE             d eps       ncg     rms          rms(c)
DAV:   1    -0.112843996209E+04   -0.11284E+04   -0.20698E+00   968   0.302E+00    0.277E+00
DAV:   2    -0.112840127805E+04    0.38684E-01   -0.23073E-01  1152   0.140E+00    0.779E-01
DAV:   3    -0.112838470993E+04    0.16568E-01   -0.51925E-02   944   0.551E-01    0.491E-01
DAV:   4    -0.112838251403E+04    0.21959E-02   -0.29329E-02  1080   0.392E-01    0.190E-01
DAV:   5    -0.112838306432E+04   -0.55030E-03   -0.81679E-03  1088   0.239E-01    0.298E-01
DAV:   6    -0.112838296517E+04    0.99152E-04   -0.74316E-04   912   0.940E-02
   1 F= -.11283830E+04 E0= -.11283830E+04  d E =-.566750E-14  mag=     1.0000

  free  energy   TOTEN  =     -1128.38296517 eV
  energy  without entropy=    -1128.38296517  energy(sigma->0) =    -1128.38296517
```

It has 1 hole more than the nominal charges would give. It started from an earlier relaxed structure of charge −1, whose atoms had ended in other places. In 14 steps F fell by 0.45 eV, E0 ended at −1128.3830 eV, and the largest force ended at 0.024 eV/Å. The cell's moment is 1.00 μB. The relaxation and the second sampling of k took 28 min of wall time on 16 CPU cores.

Its atoms are Li 1 to 8, Ga 9 to 16, Pd 17 to 24 and I 25 to 57. These are the relaxed atoms nearest to the defect, and any others that moved far or hold much spin, with the moments that VASP found in their spheres.

| Atom | From the defect (Å) | Offset x, y, z (Å) | Moved (Å) | Moment (μB) |
|---|---|---|---|---|
| I57 (the defect's) | 0.00 | 0.00 0.00 0.00 |  | 0.00 |
| Ga14 | 2.60 | 1.62 −2.04 0.08 | 0.30 | 0.00 |
| Li8 | 2.85 | −0.34 0.01 2.83 | 0.06 | 0.00 |
| Li6 | 3.08 | 2.11 2.23 −0.13 | 0.18 | 0.00 |
| I49 | 3.73 | −0.33 1.93 −3.18 | 3.54 | 0.28 |
| I42 | 3.94 | 1.93 2.01 2.79 | 0.09 | 0.00 |
| I28 | 4.01 | −0.07 −4.01 −0.15 | 0.08 | 0.00 |
| I53 | 4.04 | 1.60 −1.52 −3.39 | 0.13 | 0.00 |
| I45 | 4.07 | −2.28 −1.52 −3.01 | 0.15 | 0.00 |
| I31 | 4.11 | 1.60 −2.30 3.01 | 0.04 | 0.00 |
| I40 | 4.16 | −2.27 −2.28 2.64 | 0.03 | 0.00 |
| Pd21 | 4.30 | 3.68 −1.70 1.43 | 0.15 | 0.00 |
| I55 | 4.31 | −4.28 0.38 −0.30 | 0.11 | 0.00 |
| I39 | 4.32 | 4.30 0.26 −0.28 | 0.15 | 0.00 |
| I51 | 4.69 | 2.68 2.37 −3.04 | 0.87 | 0.11 |
| I41 | 5.29 | −3.34 2.41 −3.32 | 0.81 | 0.10 |
| Ga16 | 6.26 | 3.43 −4.08 −3.28 | 0.48 | 0.03 |
| Ga12 | 6.58 | −4.15 −4.08 −3.08 | 0.49 | 0.02 |
| I35 | 6.87 | 1.50 −5.87 −3.25 | 0.36 | 0.07 |
| I25 | 6.97 | −2.18 −5.83 −3.14 | 0.39 | 0.07 |

These pairs are much closer than any of their kind in the perfect crystal: I–I at 3.05 Å and I–I at 3.05 Å.

VASP's levels round the last filled one were these, in eV.

```
 spin component 1
 k-point     1 :       0.2300   -0.2300   -0.2500
  band No.  band energies     occupation
    207       3.1598      1.00000
    208       3.2352      1.00000
    209       3.2530      1.00000
    210       3.2997      1.00000
    211       3.3882      1.00000
    212       4.1138      1.00000
    213       4.5158      0.00000
    214       4.7800      0.00000
    215       4.8632      0.00000
    216       4.9714      0.00000
    217       4.9870      0.00000
    218       5.0647      0.00000
 spin component 2
 k-point     1 :       0.2300   -0.2300   -0.2500
  band No.  band energies     occupation
    206       3.1355      1.00000
    207       3.1768      1.00000
    208       3.2472      1.00000
    209       3.2672      1.00000
    210       3.3101      1.00000
    211       3.3965      1.00000
    212       4.5221      0.00000
    213       4.6241      0.00000
    214       4.7923      0.00000
    215       4.8872      0.00000
    216       4.9801      0.00000
    217       5.0012      0.00000
```

The mean potential at the atoms differs from the perfect cell's so that −0.210 eV is added to each, and the perfect cell's highest filled level, 3.185 eV, is taken away. The shares are from VASP's projections on the atoms.

| Spin | Band | Level (eV) | Filling | Atoms spanned | Largest shares |
|---|---|---|---|---|---|
| up | 212 | 0.72 | 1.00 | 6.1 | I49 30%, I51 16%, I41 15% |
| up | 213 | 1.12 | 0.00 | 29.9 | Pd22 6%, Pd17 6%, Pd21 5% |
| down | 211 | 0.00 | 1.00 | 27.9 | Pd24 6%, Pd23 6%, Pd19 6% |
| down | 212 | 1.13 | 0.00 | 30.3 | Pd21 6%, Pd22 6%, Pd17 6% |

E_defect − E_perfect = −1128.3830 − (−1105.9636) = −22.419 eV.

With the second sampling of k the same atoms gave this.

```
   1 F= -.11284888E+04 E0= -.11284888E+04  d E =-.304710E-13  mag=     0.9999
```

There the difference is −1128.4888 − (−1106.0964) = −22.392 eV. The error bar is √(0.027² + 0.001²), which is rounded to 0.03 eV.

Against the pure elements, with E_F = 0, E_f = −22.419 − (−24.341) = 1.92 ± 0.03 eV. It becomes 1.92 − (−0.22) = 2.14 eV when fixed by the rival phases.

##### Charge 0, another start

VASP printed this energy after each step of the relaxation, in eV, and then these last iterations.

```
   1 F= -.11278962E+04 E0= -.11278962E+04  d E =-.490000E-07  mag=     0.9998
   1 F= -.11280301E+04 E0= -.11280301E+04  d E =-.112803E+04  mag=     1.0000
   2 F= -.11280866E+04 E0= -.11280866E+04  d E =-.112809E+04  mag=     1.0000
   3 F= -.11281366E+04 E0= -.11281366E+04  d E =-.112814E+04  mag=     1.0000
   4 F= -.11281225E+04 E0= -.11281225E+04  d E =-.112812E+04  mag=     1.0000
   5 F= -.11281937E+04 E0= -.11281937E+04  d E =-.112819E+04  mag=     1.0000
   6 F= -.11282241E+04 E0= -.11282241E+04  d E =-.112822E+04  mag=     1.0000
   7 F= -.11282477E+04 E0= -.11282477E+04  d E =-.112825E+04  mag=     1.0000
   8 F= -.11282578E+04 E0= -.11282578E+04  d E =-.112826E+04  mag=     1.0000
   9 F= -.11282614E+04 E0= -.11282614E+04  d E =-.112826E+04  mag=     1.0000
  10 F= -.11282632E+04 E0= -.11282632E+04  d E =-.112826E+04  mag=     1.0000
  11 F= -.11282643E+04 E0= -.11282643E+04  d E =-.112826E+04  mag=     1.0000
   1 F= -.11282650E+04 E0= -.11282650E+04  d E =-.238601E-12  mag=     1.0000

       N       E                     dE             d eps       ncg     rms          rms(c)
...
DAV:   2    -0.112828958256E+04    0.53505E-01   -0.43692E-01  1216   0.211E+00    0.113E+00
DAV:   3    -0.112826722440E+04    0.22358E-01   -0.79538E-02   968   0.812E-01    0.646E-01
DAV:   4    -0.112826507883E+04    0.21456E-02   -0.44069E-02  1184   0.572E-01    0.344E-01
DAV:   5    -0.112826508787E+04   -0.90383E-05   -0.10726E-02  1104   0.365E-01    0.291E-01
DAV:   6    -0.112826504919E+04    0.38673E-04   -0.16024E-03  1120   0.128E-01    0.239E-01
DAV:   7    -0.112826495874E+04    0.90452E-04   -0.30415E-04   552   0.686E-02
   1 F= -.11282650E+04 E0= -.11282650E+04  d E =-.238601E-12  mag=     1.0000

  free  energy   TOTEN  =     -1128.26495874 eV
  energy  without entropy=    -1128.26495874  energy(sigma->0) =    -1128.26495874
```

It has 1 hole more than the nominal charges would give. It started from PET-MAD's structure, slightly shaken. In 13 steps F fell by 0.37 eV, E0 ended at −1128.2650 eV, and the largest force ended at 0.030 eV/Å. The cell's moment is 1.00 μB. The relaxation and the second sampling of k took 17 min of wall time on 16 CPU cores.

Its atoms are Li 1 to 8, Ga 9 to 16, Pd 17 to 24 and I 25 to 57. These are the relaxed atoms nearest to the defect, and any others that moved far or hold much spin, with the moments that VASP found in their spheres.

| Atom | From the defect (Å) | Offset x, y, z (Å) | Moved (Å) | Moment (μB) |
|---|---|---|---|---|
| I57 (the defect's) | 0.00 | 0.00 0.00 0.00 |  | 0.18 |
| Ga14 | 2.66 | 2.19 −1.46 −0.41 | 0.48 | 0.00 |
| Li8 | 2.85 | 0.28 0.80 2.73 | 0.32 | 0.00 |
| I49 | 2.98 | 0.67 2.06 −2.05 | 1.83 | 0.28 |
| I40 | 3.43 | −1.78 −1.53 2.50 | 0.31 | 0.01 |
| I28 | 3.63 | 0.59 −3.54 −0.50 | 0.51 | 0.01 |
| I31 | 3.79 | 2.18 −1.48 2.72 | 0.18 | 0.01 |
| I45 | 3.86 | −1.71 −0.78 −3.37 | 0.09 | 0.00 |
| I55 | 3.88 | −3.59 1.28 −0.69 | 0.10 | 0.00 |
| I52 | 4.27 | −1.93 2.85 2.52 | 0.11 | 0.00 |
| Li6 | 4.28 | 2.59 3.36 −0.52 | 0.16 | 0.00 |
| I42 | 4.31 | 2.31 2.81 2.31 | 0.20 | 0.00 |
| Pd21 | 4.35 | 4.15 −0.84 0.99 | 0.14 | 0.01 |
| Pd17 | 4.45 | −4.29 −0.68 0.99 | 0.08 | 0.00 |
| I51 | 5.97 | 2.55 3.81 −3.82 | 0.40 | 0.05 |

These pairs are much closer than any of their kind in the perfect crystal: I–I at 2.98 Å and I–I at 3.12 Å.

VASP's levels round the last filled one were these, in eV.

```
 spin component 1
 k-point     1 :       0.2300   -0.2300   -0.2500
  band No.  band energies     occupation
    207       3.1769      1.00000
    208       3.2427      1.00000
    209       3.2706      1.00000
    210       3.3240      1.00000
    211       3.4331      1.00000
    212       3.9362      1.00000
    213       4.5349      0.00000
    214       4.7824      0.00000
    215       4.8241      0.00000
    216       4.9326      0.00000
    217       5.0253      0.00000
    218       5.0433      0.00000
 spin component 2
 k-point     1 :       0.2300   -0.2300   -0.2500
  band No.  band energies     occupation
    206       3.1336      1.00000
    207       3.1987      1.00000
    208       3.2513      1.00000
    209       3.2793      1.00000
    210       3.3467      1.00000
    211       3.4566      1.00000
    212       4.4199      0.00000
    213       4.6163      0.00000
    214       4.7951      0.00000
    215       4.8444      0.00000
    216       4.9446      0.00000
    217       5.0363      0.00000
```

The mean potential at the atoms differs from the perfect cell's so that −0.220 eV is added to each, and the perfect cell's highest filled level, 3.185 eV, is taken away. The shares are from VASP's projections on the atoms.

| Spin | Band | Level (eV) | Filling | Atoms spanned | Largest shares |
|---|---|---|---|---|---|
| up | 212 | 0.53 | 1.00 | 6.1 | I49 31%, I57 22%, I51 10% |
| up | 213 | 1.13 | 0.00 | 26.6 | Pd21 9%, Pd19 6%, Ga11 6% |
| down | 211 | 0.05 | 1.00 | 18.1 | Pd23 13%, I54 12%, Pd20 8% |
| down | 212 | 1.01 | 0.00 | 19 | I49 14%, I57 10%, Ga12 7% |

E_defect − E_perfect = −1128.2650 − (−1105.9636) = −22.301 eV.

With the second sampling of k the same atoms gave this.

```
   1 F= -.11283716E+04 E0= -.11283716E+04  d E =-.203330E-15  mag=     0.9999
```

There the difference is −1128.3716 − (−1106.0964) = −22.275 eV. The error bar is √(0.026² + 0.001²), which is rounded to 0.03 eV.

Against the pure elements, with E_F = 0, E_f = −22.301 − (−24.341) = 2.04 ± 0.03 eV. It becomes 2.04 − (−0.22) = 2.25 eV when fixed by the rival phases. The first start shown for this charge has a formation energy lower by 0.118 eV, and that one counts.

##### Charge −1, from the atoms of charge 0

VASP printed this energy after each step of the relaxation, in eV, and then these last iterations.

```
   1 F= -.11238397E+04 E0= -.11238397E+04  d E =-.543348E-13
   1 F= -.11239471E+04 E0= -.11239471E+04  d E =-.112395E+04
   2 F= -.11240105E+04 E0= -.11240105E+04  d E =-.112401E+04
   3 F= -.11240565E+04 E0= -.11240565E+04  d E =-.112406E+04
   4 F= -.11240901E+04 E0= -.11240901E+04  d E =-.112409E+04
   5 F= -.11241223E+04 E0= -.11241223E+04  d E =-.112412E+04
   6 F= -.11241620E+04 E0= -.11241620E+04  d E =-.112416E+04
   7 F= -.11242036E+04 E0= -.11242036E+04  d E =-.112420E+04
   8 F= -.11242552E+04 E0= -.11242552E+04  d E =-.112426E+04
   9 F= -.11242922E+04 E0= -.11242922E+04  d E =-.112429E+04
  10 F= -.11243094E+04 E0= -.11243094E+04  d E =-.112431E+04
  11 F= -.11243369E+04 E0= -.11243369E+04  d E =-.112434E+04
  12 F= -.11243447E+04 E0= -.11243447E+04  d E =-.112434E+04
  13 F= -.11243490E+04 E0= -.11243490E+04  d E =-.112435E+04
  14 F= -.11243500E+04 E0= -.11243500E+04  d E =-.112435E+04
  15 F= -.11243538E+04 E0= -.11243538E+04  d E =-.112435E+04
  16 F= -.11243560E+04 E0= -.11243560E+04  d E =-.112436E+04
  17 F= -.11243573E+04 E0= -.11243573E+04  d E =-.112436E+04
   1 F= -.11243583E+04 E0= -.11243583E+04  d E =-.616084E-14

       N       E                     dE             d eps       ncg     rms          rms(c)
...
DAV:   2    -0.112440436032E+04    0.11569E+00   -0.10009E+00   592   0.308E+00    0.160E+00
DAV:   3    -0.112436283446E+04    0.41526E-01   -0.17380E-01   496   0.137E+00    0.961E-01
DAV:   4    -0.112435871004E+04    0.41244E-02   -0.87285E-02   608   0.846E-01    0.520E-01
DAV:   5    -0.112435830721E+04    0.40283E-03   -0.21485E-02   560   0.526E-01    0.325E-01
DAV:   6    -0.112435844159E+04   -0.13438E-03   -0.39543E-03   576   0.191E-01    0.309E-01
DAV:   7    -0.112435834935E+04    0.92243E-04   -0.61344E-04   408   0.853E-02
   1 F= -.11243583E+04 E0= -.11243583E+04  d E =-.616084E-14

  free  energy   TOTEN  =     -1124.35834935 eV
  energy  without entropy=    -1124.35834935  energy(sigma->0) =    -1124.35834935
```

At this charge every ion could keep its nominal one. It started from an earlier relaxed structure of charge 0, whose atoms had ended in other places. In 19 steps F fell by 0.52 eV, E0 ended at −1124.3583 eV, and the largest force ended at 0.030 eV/Å. Its electrons are even in number, and this run had no unpaired spins. The relaxation and the second sampling of k took 14 min of wall time on 16 CPU cores.

Its atoms are Li 1 to 8, Ga 9 to 16, Pd 17 to 24 and I 25 to 57. These are the relaxed atoms nearest to the defect, and any others that moved far.

| Atom | From the defect (Å) | Offset x, y, z (Å) | Moved (Å) |
|---|---|---|---|
| I57 (the defect's) | 0.00 | 0.00 0.00 0.00 |  |
| Ga14 | 2.60 | 1.77 −1.90 −0.08 | 0.41 |
| Li8 | 2.73 | −0.09 0.18 2.73 | 0.17 |
| Li6 | 2.99 | 1.77 2.22 −0.93 | 0.69 |
| I49 | 3.52 | −0.08 1.45 −3.20 | 3.02 |
| I40 | 3.87 | −2.13 −2.11 2.44 | 0.09 |
| I28 | 3.91 | 0.08 −3.89 −0.36 | 0.18 |
| I42 | 3.96 | 2.01 2.25 2.57 | 0.05 |
| I31 | 3.97 | 1.79 −2.11 2.84 | 0.12 |
| I45 | 4.13 | −2.16 −1.42 −3.21 | 0.09 |
| I55 | 4.16 | −4.07 0.69 −0.53 | 0.14 |
| I52 | 4.21 | −2.38 2.25 2.65 | 0.08 |
| Pd21 | 4.27 | 3.85 −1.39 1.22 | 0.17 |
| I39 | 4.29 | 4.21 0.60 −0.58 | 0.19 |
| I51 | 5.37 | 2.56 3.14 −3.54 | 0.62 |
| I41 | 5.39 | −2.83 3.05 −3.42 | 0.52 |
| Ga13 | 5.97 | −2.13 −1.86 5.26 | 0.34 |
| Ga16 | 6.32 | 3.63 −3.83 −3.48 | 0.46 |
| Ga12 | 6.39 | −3.92 −3.77 −3.35 | 0.54 |

These pairs are much closer than any of their kind in the perfect crystal: I–I at 3.15 Å and I–I at 3.19 Å.

VASP's levels round the last filled one were these, in eV.

```
 k-point     1 :       0.2300   -0.2300   -0.2500
  band No.  band energies     occupation
    207       3.2680      2.00000
    208       3.3007      2.00000
    209       3.3283      2.00000
    210       3.4504      2.00000
    211       3.4774      2.00000
    212       3.6383      2.00000
    213       4.5722      0.00000
    214       4.8327      0.00000
    215       4.9046      0.00000
    216       4.9448      0.00000
    217       5.0087      0.00000
    218       5.0848      0.00000
```

The mean potential at the atoms differs from the perfect cell's so that −0.231 eV is added to each, and the perfect cell's highest filled level, 3.185 eV, is taken away. The shares are from VASP's projections on the atoms.

| Band | Level (eV) | Filling | Atoms spanned | Largest shares |
|---|---|---|---|---|
| 212 | 0.22 | 1.00 | 7.7 | I49 32%, Pd22 7%, I51 7% |
| 213 | 1.16 | 0.00 | 24.8 | Pd21 9%, Pd19 7%, Ga11 7% |

VASP's potentials at the atoms were these, in eV.

```
       1 -28.3955       2 -28.4397       3 -28.4951       4 -28.3954       5 -28.5542
       6 -28.5160       7 -28.4700       8 -28.1753       9 -71.6293      10 -71.6078
      11 -71.6416      12 -71.3972      13 -71.6363      14 -71.6617      15 -71.6351
      16 -71.4322      17 -81.3279      18 -81.4302      19 -81.3476      20 -81.3737
      21 -81.4297      22 -81.2519      23 -81.3846      24 -81.3129      25 -96.7925
      26 -96.9289      27 -96.9400      28 -96.9554      29 -96.7670      30 -96.7788
      31 -97.1441      32 -96.9302      33 -96.8996      34 -96.9521      35 -96.8018
      36 -96.9170      37 -96.7155      38 -96.8879      39 -96.9321      40 -97.1709
      41 -96.7594      42 -96.7888      43 -96.8930      44 -96.9532      45 -97.3390
      46 -96.9273      47 -96.9874      48 -97.0969      49 -95.8259      50 -96.9861
      51 -96.7260      52 -96.8912      53 -97.3325      54 -96.8493      55 -97.0575
      56 -96.9941      57 -96.8435
```

The point-charge model gives +0.103 eV for the images. Beyond 5.99 Å the 27 far atoms' potentials differ from the model's by −0.293 V, with a scatter of 0.110 V. So E_corr = 0.103 − (−1)(−0.293) = −0.190 eV.

E_defect − E_perfect = −1124.3583 − (−1105.9636) = −18.395 eV.

With the second sampling of k the same atoms gave this.

```
   1 F= -.11243780E+04 E0= -.11243780E+04  d E =-.104611E-17
```

There the difference is −1124.3780 − (−1106.0964) = −18.282 eV. The error bar is √(0.113² + 0.110² + 0.001²), which is rounded to 0.16 eV.

Against the pure elements, with E_F = 0, E_f = −18.395 + (−0.190) − (−24.341) + (−1)(2.960) = 2.80 ± 0.16 eV. It becomes 2.80 − (−0.22) = 3.01 eV when fixed by the rival phases.

Another start, started in void 1, away from the host's anions, ended at nearly the same energy, in 14 min of wall time on 16 CPU cores.

```
1 F= -.11243609E+04 E0= -.11243609E+04  d E =-.906601E-17
```

Another start ended at nearly the same energy, in 26 min of wall time on 16 CPU cores.

```
1 F= -.11243551E+04 E0= -.11243551E+04  d E =-.112542E-26
```

##### Its transition levels

Its lowest states cross where E_F = (2.80 − (0.98))/2 = 0.91 eV, from +1 to −1.

#### The I-on-Pd antisite, on site Pd1

##### Charge +3

VASP printed this energy after each step of the relaxation, in eV, and then these last iterations.

```
   1 F= -.11123019E+04 E0= -.11123014E+04  d E =-.111691E-02
   1 F= -.11141899E+04 E0= -.11141898E+04  d E =-.111419E+04
   2 F= -.11151814E+04 E0= -.11151813E+04  d E =-.111518E+04
   3 F= -.11156628E+04 E0= -.11156628E+04  d E =-.111566E+04
   4 F= -.11157536E+04 E0= -.11157536E+04  d E =-.111575E+04
   5 F= -.11158008E+04 E0= -.11158008E+04  d E =-.111580E+04
   6 F= -.11158348E+04 E0= -.11158348E+04  d E =-.111583E+04
   7 F= -.11158513E+04 E0= -.11158512E+04  d E =-.111585E+04
   8 F= -.11158602E+04 E0= -.11158600E+04  d E =-.111586E+04
   9 F= -.11158641E+04 E0= -.11158639E+04  d E =-.111586E+04
  10 F= -.11158661E+04 E0= -.11158658E+04  d E =-.111587E+04
  11 F= -.11158669E+04 E0= -.11158666E+04  d E =-.111587E+04
   1 F= -.11158672E+04 E0= -.11158669E+04  d E =-.563578E-03

       N       E                     dE             d eps       ncg     rms          rms(c)
...
DAV:   3    -0.111588469913E+04    0.10720E-01   -0.36947E-01   488   0.189E+00    0.109E+00
DAV:   4    -0.111586674291E+04    0.17956E-01   -0.82173E-02   480   0.972E-01    0.333E-01
DAV:   5    -0.111586799636E+04   -0.12534E-02   -0.31047E-02   496   0.462E-01    0.345E-01
DAV:   6    -0.111586736076E+04    0.63560E-03   -0.11829E-02   504   0.331E-01    0.191E-01
DAV:   7    -0.111586717030E+04    0.19046E-03   -0.33780E-03   432   0.184E-01    0.132E-01
DAV:   8    -0.111586716999E+04    0.30567E-06   -0.56711E-04   352   0.763E-02
   1 F= -.11158672E+04 E0= -.11158669E+04  d E =-.563578E-03

  free  energy   TOTEN  =     -1115.86716999 eV
  energy  without entropy=    -1115.86660641  energy(sigma->0) =    -1115.86688820
```

It started from the perfect crystal's positions, slightly shaken. In 13 steps F fell by 3.57 eV, E0 ended at −1115.8669 eV, and the largest force ended at 0.034 eV/Å. Its electrons are even in number, and this run had no unpaired spins. The relaxation and the second sampling of k took 19 min of wall time on 16 CPU cores.

Its atoms are Li 1 to 8, Ga 9 to 16, Pd 17 to 23 and I 24 to 56. These are the relaxed atoms nearest to the defect, and any others that moved far.

| Atom | From the defect (Å) | Offset x, y, z (Å) | Moved (Å) |
|---|---|---|---|
| I40 (the defect's) | 0.00 | 0.00 0.00 0.00 | 0.74 |
| I30 | 2.87 | −1.57 −1.09 2.14 | 0.46 |
| I38 | 2.87 | 1.14 1.58 −2.11 | 0.45 |
| Ga14 | 2.87 | −1.72 −0.71 −2.19 | 0.76 |
| Ga11 | 2.92 | 0.69 1.73 2.24 | 0.78 |
| Pd18 | 3.47 | 0.50 −1.01 −3.28 | 0.30 |
| Pd19 | 3.49 | 1.00 −0.50 3.30 | 0.29 |
| I56 | 3.66 | 3.08 −1.14 1.63 | 0.28 |
| I46 | 3.67 | 1.17 −3.09 −1.61 | 0.30 |
| I42 | 3.88 | −1.38 3.22 1.67 | 0.24 |
| I49 | 3.88 | −3.22 1.37 −1.69 | 0.29 |
| Li6 | 4.00 | −1.18 3.53 −1.48 | 0.12 |
| Li8 | 4.02 | −3.52 1.19 1.52 | 0.12 |
| I35 | 4.40 | 2.73 3.11 1.49 | 0.11 |

These pairs are much closer than any of their kind in the perfect crystal: I–I at 2.87 Å and I–I at 2.87 Å.

VASP's levels round the last filled one were these, in eV.

```
 k-point     1 :       0.2300   -0.2300   -0.2500
  band No.  band energies     occupation
    200       2.8375      2.00000
    201       2.9414      2.00000
    202       2.9708      2.00000
    203       3.0144      2.00000
    204       3.0511      2.00000
    205       3.1144      1.99340
    206       3.1913      0.00660
    207       4.2853      0.00000
    208       4.5944      0.00000
    209       4.6726      0.00000
    210       4.7342      0.00000
    211       4.8185      0.00000
```

The mean potential at the atoms differs from the perfect cell's so that −0.017 eV is added to each, and the perfect cell's highest filled level, 3.185 eV, is taken away. The shares are from VASP's projections on the atoms.

| Band | Level (eV) | Filling | Atoms spanned | Largest shares |
|---|---|---|---|---|
| 205 | −0.09 | 1.00 | 13.4 | Pd19 16%, Pd23 12%, Pd18 10% |
| 206 | −0.01 | 0.00 | 21.5 | Pd22 9%, Pd20 8%, Pd21 6% |

The orbital that holds the hole, or part of it, spans 21.5 atoms and lies near the valence band's edge, so the hole has gone to the band. From this start the defect doesn't localise that carrier, so this isn't counted as a charge state of its own. The carrier is taken as free, which leaves out any weaker binding.

##### Charge +2

VASP printed this energy after each step of the relaxation, in eV, and then these last iterations.

```
   1 F= -.11091335E+04 E0= -.11091334E+04  d E =-.464836E-04  mag=     0.9996
   1 F= -.11110226E+04 E0= -.11110226E+04  d E =-.111102E+04  mag=     0.9895
   2 F= -.11119890E+04 E0= -.11119890E+04  d E =-.111199E+04  mag=     0.9996
   3 F= -.11124869E+04 E0= -.11124869E+04  d E =-.111249E+04  mag=     0.9955
   4 F= -.11125718E+04 E0= -.11125718E+04  d E =-.111257E+04  mag=     1.0052
   5 F= -.11126261E+04 E0= -.11126261E+04  d E =-.111263E+04  mag=     0.9971
   6 F= -.11126627E+04 E0= -.11126627E+04  d E =-.111266E+04  mag=     0.9985
   7 F= -.11126817E+04 E0= -.11126817E+04  d E =-.111268E+04  mag=     1.0008
   8 F= -.11126908E+04 E0= -.11126908E+04  d E =-.111269E+04  mag=     1.0002
   9 F= -.11126971E+04 E0= -.11126971E+04  d E =-.111270E+04  mag=     1.0000
  10 F= -.11126999E+04 E0= -.11126999E+04  d E =-.111270E+04  mag=     1.0001
   1 F= -.11127009E+04 E0= -.11127009E+04  d E =-.309398E-07  mag=     1.0000

       N       E                     dE             d eps       ncg     rms          rms(c)
...
DAV:   2    -0.111272532958E+04    0.61203E-01   -0.52859E-01  1184   0.203E+00    0.115E+00
DAV:   3    -0.111270358580E+04    0.21744E-01   -0.93032E-02   960   0.102E+00    0.676E-01
DAV:   4    -0.111270161085E+04    0.19750E-02   -0.48055E-02  1152   0.705E-01    0.421E-01
DAV:   5    -0.111270080136E+04    0.80949E-03   -0.14233E-02  1064   0.437E-01    0.227E-01
DAV:   6    -0.111270096704E+04   -0.16568E-03   -0.38272E-03  1128   0.191E-01    0.247E-01
DAV:   7    -0.111270087809E+04    0.88947E-04   -0.45367E-04   752   0.874E-02
   1 F= -.11127009E+04 E0= -.11127009E+04  d E =-.309398E-07  mag=     1.0000

  free  energy   TOTEN  =     -1112.70087809 eV
  energy  without entropy=    -1112.70087806  energy(sigma->0) =    -1112.70087808
```

It started from the perfect crystal's positions, slightly shaken. In 12 steps F fell by 3.57 eV, E0 ended at −1112.7009 eV, and the largest force ended at 0.030 eV/Å. The cell's moment is 1.00 μB. The relaxation and the second sampling of k took 44 min of wall time on 16 CPU cores.

Its atoms are Li 1 to 8, Ga 9 to 16, Pd 17 to 23 and I 24 to 56. These are the relaxed atoms nearest to the defect, and any others that moved far or hold much spin, with the moments that VASP found in their spheres.

| Atom | From the defect (Å) | Offset x, y, z (Å) | Moved (Å) | Moment (μB) |
|---|---|---|---|---|
| I40 (the defect's) | 0.00 | 0.00 0.00 0.00 | 0.76 | 0.00 |
| I30 | 2.86 | −1.57 −1.11 2.12 | 0.47 | 0.00 |
| I38 | 2.87 | 1.14 1.54 −2.14 | 0.44 | 0.00 |
| Ga11 | 2.88 | 0.71 1.71 2.21 | 0.78 | 0.00 |
| Ga14 | 2.93 | −1.71 −0.72 −2.27 | 0.80 | 0.00 |
| Pd19 | 3.48 | 1.02 −0.52 3.28 | 0.30 | 0.00 |
| Pd18 | 3.51 | 0.52 −1.01 −3.32 | 0.31 | 0.00 |
| I56 | 3.67 | 3.09 −1.16 1.60 | 0.28 | 0.01 |
| I46 | 3.67 | 1.17 −3.07 −1.64 | 0.30 | 0.00 |
| I49 | 3.86 | −3.19 1.35 −1.70 | 0.26 | 0.01 |
| I42 | 3.86 | −1.36 3.21 1.65 | 0.25 | 0.00 |
| Li8 | 4.01 | −3.53 1.18 1.51 | 0.14 | 0.00 |
| Li6 | 4.02 | −1.15 3.52 −1.54 | 0.12 | 0.00 |
| I35 | 4.39 | 2.74 3.10 1.46 | 0.11 | 0.00 |
| Pd23 | 6.27 | 1.31 −1.34 5.99 | 0.32 | 0.02 |
| Pd22 | 8.00 | −7.42 −0.53 2.95 | 0.06 | 0.11 |
| Pd20 | 9.60 | 1.03 7.42 5.99 | 0.09 | 0.10 |

These pairs are much closer than any of their kind in the perfect crystal: I–I at 2.86 Å and I–I at 2.87 Å.

VASP's levels round the last filled one were these, in eV.

```
 spin component 1
 k-point     1 :       0.2300   -0.2300   -0.2500
  band No.  band energies     occupation
    201       2.9488      1.00000
    202       2.9710      1.00000
    203       3.0205      1.00000
    204       3.0438      1.00000
    205       3.1147      1.00000
    206       3.1516      1.00000
    207       4.2664      0.00000
    208       4.5729      0.00000
    209       4.6622      0.00000
    210       4.7370      0.00000
    211       4.8389      0.00000
    212       4.8807      0.00000
 spin component 2
 k-point     1 :       0.2300   -0.2300   -0.2500
  band No.  band energies     occupation
    200       2.8890      1.00000
    201       2.9886      1.00000
    202       3.0294      1.00000
    203       3.0696      1.00000
    204       3.1202      1.00000
    205       3.1530      1.00000
    206       3.2975      0.00000
    207       4.2823      0.00000
    208       4.6034      0.00000
    209       4.6930      0.00000
    210       4.7674      0.00000
    211       4.8588      0.00000
```

The mean potential at the atoms differs from the perfect cell's so that −0.047 eV is added to each, and the perfect cell's highest filled level, 3.185 eV, is taken away. The shares are from VASP's projections on the atoms.

| Spin | Band | Level (eV) | Filling | Atoms spanned | Largest shares |
|---|---|---|---|---|---|
| up | 206 | −0.08 | 1.00 | 21.9 | Pd22 8%, Pd21 8%, Pd17 7% |
| up | 207 | 1.03 | 0.00 | 21.2 | Pd18 11%, Pd19 11%, Ga11 6% |
| down | 205 | −0.08 | 1.00 | 18.3 | Pd20 9%, Pd17 9%, Pd21 9% |
| down | 206 | 0.07 | 0.00 | 15.6 | Pd22 13%, Pd20 12%, Pd21 7% |

The orbital that holds the hole, or part of it, spans 15.6 atoms and lies near the valence band's edge, so the hole has gone to the band. From this start the defect doesn't localise that carrier, so this isn't counted as a charge state of its own. The carrier is taken as free, which leaves out any weaker binding.

##### Charge +1

VASP printed this energy after each step of the relaxation, in eV, and then these last iterations.

```
   1 F= -.11058346E+04 E0= -.11058346E+04  d E =-.161356E-28
   1 F= -.11077262E+04 E0= -.11077262E+04  d E =-.110773E+04
   2 F= -.11086741E+04 E0= -.11086741E+04  d E =-.110867E+04
   3 F= -.11091782E+04 E0= -.11091782E+04  d E =-.110918E+04
   4 F= -.11092836E+04 E0= -.11092836E+04  d E =-.110928E+04
   5 F= -.11093349E+04 E0= -.11093349E+04  d E =-.110933E+04
   6 F= -.11093732E+04 E0= -.11093732E+04  d E =-.110937E+04
   7 F= -.11093897E+04 E0= -.11093897E+04  d E =-.110939E+04
   8 F= -.11093993E+04 E0= -.11093993E+04  d E =-.110940E+04
   9 F= -.11094045E+04 E0= -.11094045E+04  d E =-.110940E+04
  10 F= -.11094069E+04 E0= -.11094069E+04  d E =-.110941E+04
  11 F= -.11094079E+04 E0= -.11094079E+04  d E =-.110941E+04
   1 F= -.11094083E+04 E0= -.11094083E+04  d E =-.271900E-14

       N       E                     dE             d eps       ncg     rms          rms(c)
DAV:   1    -0.110945315014E+04   -0.11095E+04   -0.21127E+00   456   0.298E+00    0.256E+00
DAV:   2    -0.110942021344E+04    0.32937E-01   -0.21933E-01   584   0.145E+00    0.813E-01
DAV:   3    -0.110940922096E+04    0.10992E-01   -0.45417E-02   464   0.713E-01    0.474E-01
DAV:   4    -0.110940850814E+04    0.71282E-03   -0.22534E-02   608   0.462E-01    0.250E-01
DAV:   5    -0.110940826782E+04    0.24032E-03   -0.47859E-03   512   0.273E-01    0.165E-01
DAV:   6    -0.110940826791E+04   -0.90396E-07   -0.91919E-04   448   0.976E-02
   1 F= -.11094083E+04 E0= -.11094083E+04  d E =-.271900E-14

  free  energy   TOTEN  =     -1109.40826791 eV
  energy  without entropy=    -1109.40826791  energy(sigma->0) =    -1109.40826791
```

It started from the perfect crystal's positions, slightly shaken. In 13 steps F fell by 3.57 eV, E0 ended at −1109.4083 eV, and the largest force ended at 0.026 eV/Å. Its electrons are even in number, and this run had no unpaired spins. The relaxation and the second sampling of k took 17 min of wall time on 16 CPU cores.

Its atoms are Li 1 to 8, Ga 9 to 16, Pd 17 to 23 and I 24 to 56. These are the relaxed atoms nearest to the defect, and any others that moved far.

| Atom | From the defect (Å) | Offset x, y, z (Å) | Moved (Å) |
|---|---|---|---|
| I40 (the defect's) | 0.00 | 0.00 0.00 0.00 | 0.76 |
| I30 | 2.86 | −1.55 −1.11 2.13 | 0.48 |
| I38 | 2.87 | 1.13 1.53 −2.14 | 0.44 |
| Ga11 | 2.88 | 0.70 1.71 2.20 | 0.77 |
| Ga14 | 2.94 | −1.71 −0.73 −2.28 | 0.81 |
| Pd19 | 3.48 | 1.03 −0.52 3.28 | 0.30 |
| Pd18 | 3.52 | 0.52 −1.01 −3.33 | 0.32 |
| I46 | 3.67 | 1.16 −3.07 −1.64 | 0.30 |
| I56 | 3.67 | 3.09 −1.16 1.60 | 0.28 |
| I49 | 3.85 | −3.18 1.36 −1.70 | 0.25 |
| I42 | 3.86 | −1.37 3.20 1.66 | 0.25 |
| Li8 | 4.05 | −3.56 1.16 1.54 | 0.17 |
| Li6 | 4.06 | −1.15 3.56 −1.58 | 0.16 |
| I35 | 4.38 | 2.74 3.09 1.46 | 0.11 |
| Pd23 | 6.27 | 1.32 −1.34 5.98 | 0.33 |

These pairs are much closer than any of their kind in the perfect crystal: I–I at 2.86 Å and I–I at 2.87 Å.

VASP's levels round the last filled one were these, in eV.

```
 k-point     1 :       0.2300   -0.2300   -0.2500
  band No.  band energies     occupation
    201       2.9983      2.00000
    202       3.0395      2.00000
    203       3.0944      2.00000
    204       3.1288      2.00000
    205       3.1850      2.00000
    206       3.2914      2.00000
    207       4.2392      0.00000
    208       4.5686      0.00000
    209       4.6641      0.00000
    210       4.7834      0.00000
    211       4.8421      0.00000
    212       4.9416      0.00000
```

The mean potential at the atoms differs from the perfect cell's so that −0.080 eV is added to each, and the perfect cell's highest filled level, 3.185 eV, is taken away. The shares are from VASP's projections on the atoms.

| Band | Level (eV) | Filling | Atoms spanned | Largest shares |
|---|---|---|---|---|
| 206 | 0.03 | 1.00 | 15.8 | Pd22 12%, Pd20 11%, Pd21 9% |
| 207 | 0.97 | 0.00 | 19.3 | Pd18 12%, Pd19 12%, Ga11 7% |

VASP's potentials at the atoms were these, in eV.

```
       1 -28.5696       2 -28.4672       3 -28.5575       4 -28.4901       5 -28.3486
       6 -28.5783       7 -28.3183       8 -28.5767       9 -71.7009      10 -71.6381
      11 -72.0672      12 -71.7061      13 -71.6846      14 -72.0334      15 -71.6538
      16 -71.7177      17 -81.4869      18 -81.7027      19 -81.6526      20 -81.5119
      21 -81.5160      22 -81.4922      23 -81.4462      24 -97.0233      25 -96.8922
      26 -96.9186      27 -97.1965      28 -97.0850      29 -97.0043      30 -97.3798
      31 -97.0398      32 -96.8885      33 -97.0412      34 -96.9038      35 -97.2137
      36 -97.0143      37 -97.0659      38 -97.3986      39 -97.0157      40 -98.4953
      41 -96.8739      42 -97.0498      43 -97.0189      44 -96.9031      45 -97.0247
      46 -96.9366      47 -96.9991      48 -97.6237      49 -97.0616      50 -96.8793
      51 -96.9815      52 -96.9205      53 -97.5952      54 -97.0573      55 -96.9825
      56 -96.8776
```

The point-charge model gives +0.103 eV for the images. Beyond 5.99 Å the 29 far atoms' potentials differ from the model's by −0.099 V, with a scatter of 0.062 V. So E_corr = 0.103 − (+1)(−0.099) = +0.202 eV.

E_defect − E_perfect = −1109.4083 − (−1105.9636) = −3.445 eV.

With the second sampling of k the same atoms gave this.

```
   1 F= -.11094859E+04 E0= -.11094859E+04  d E =-.451717E-23
```

There the difference is −1109.4859 − (−1106.0964) = −3.389 eV. The error bar is √(0.055² + 0.062² + 0.001²), which is rounded to 0.08 eV.

Against the pure elements, with E_F = 0, E_f = −3.445 + (0.202) + (−22.691) − (−24.341) + (+1)(2.960) = 1.37 ± 0.08 eV. It becomes 1.37 + (−0.18) − (−0.22) = 1.40 eV when fixed by the rival phases.

##### Charge 0

VASP printed this energy after each step of the relaxation, in eV, and then these last iterations.

```
   1 F= -.11049090E+04 E0= -.11049090E+04  d E =-.915805E-06  mag=     0.9998
   1 F= -.11051117E+04 E0= -.11051117E+04  d E =-.110511E+04  mag=     1.0000
   2 F= -.11051976E+04 E0= -.11051976E+04  d E =-.110520E+04  mag=     1.0001
   3 F= -.11052407E+04 E0= -.11052407E+04  d E =-.110524E+04  mag=     1.0000
   4 F= -.11052541E+04 E0= -.11052541E+04  d E =-.110525E+04  mag=     1.0000
   5 F= -.11052611E+04 E0= -.11052611E+04  d E =-.110526E+04  mag=     1.0000
   6 F= -.11052640E+04 E0= -.11052640E+04  d E =-.110526E+04  mag=     1.0000
   1 F= -.11052654E+04 E0= -.11052654E+04  d E =-.130615E-07  mag=     1.0000

       N       E                     dE             d eps       ncg     rms          rms(c)
...
DAV:   3    -0.110527078350E+04    0.32464E-01   -0.10003E-01   952   0.865E-01    0.718E-01
DAV:   4    -0.110526589657E+04    0.48869E-02   -0.54195E-02  1152   0.583E-01    0.322E-01
DAV:   5    -0.110526583474E+04    0.61827E-04   -0.15209E-02  1104   0.386E-01    0.326E-01
DAV:   6    -0.110526566582E+04    0.16892E-03   -0.20938E-03  1104   0.155E-01    0.264E-01
DAV:   7    -0.110526550075E+04    0.16507E-03   -0.26161E-04   520   0.657E-02    0.145E-01
DAV:   8    -0.110526540433E+04    0.96420E-04   -0.89431E-04   864   0.734E-02
   1 F= -.11052654E+04 E0= -.11052654E+04  d E =-.130615E-07  mag=     1.0000

  free  energy   TOTEN  =     -1105.26540433 eV
  energy  without entropy=    -1105.26540432  energy(sigma->0) =    -1105.26540433
```

It started from PET-MAD's structure, slightly shaken. In 8 steps F fell by 0.36 eV, E0 ended at −1105.2654 eV, and the largest force ended at 0.022 eV/Å. The cell's moment is 1.00 μB. The relaxation and the second sampling of k took 11 min of wall time on 16 CPU cores.

Its atoms are Li 1 to 8, Ga 9 to 16, Pd 17 to 23 and I 24 to 56. These are the relaxed atoms nearest to the defect, and any others that moved far or hold much spin, with the moments that VASP found in their spheres.

| Atom | From the defect (Å) | Offset x, y, z (Å) | Moved (Å) | Moment (μB) |
|---|---|---|---|---|
| I40 (the defect's) | 0.00 | 0.00 0.00 0.00 | 0.80 | 0.01 |
| I30 | 2.86 | −1.52 −1.12 2.15 | 0.48 | 0.02 |
| I38 | 2.87 | 1.14 1.52 −2.14 | 0.47 | 0.02 |
| Ga11 | 2.87 | 0.79 1.70 2.17 | 0.73 | 0.06 |
| Ga14 | 2.87 | −1.69 −0.79 −2.18 | 0.74 | 0.06 |
| Pd18 | 3.57 | 0.45 −1.16 −3.35 | 0.37 | 0.10 |
| Pd19 | 3.57 | 1.17 −0.45 3.35 | 0.36 | 0.10 |
| I56 | 3.70 | 3.13 −1.15 1.61 | 0.27 | 0.01 |
| I46 | 3.70 | 1.19 −3.11 −1.62 | 0.30 | 0.01 |
| I49 | 3.83 | −3.20 1.33 −1.65 | 0.25 | 0.02 |
| I42 | 3.84 | −1.32 3.21 1.64 | 0.24 | 0.02 |
| Li8 | 3.98 | −3.48 1.16 1.54 | 0.13 | 0.00 |
| Li6 | 3.98 | −1.14 3.49 −1.54 | 0.12 | 0.00 |
| I27 | 4.49 | −3.15 −2.83 −1.49 | 0.09 | 0.02 |
| I48 | 5.21 | 0.58 1.59 4.93 | 0.31 | 0.01 |
| I53 | 5.23 | −1.59 −0.57 −4.95 | 0.31 | 0.01 |
| Pd23 | 6.33 | 1.41 −1.41 6.00 | 0.40 | 0.04 |

These pairs are much closer than any of their kind in the perfect crystal: I–I at 2.86 Å and I–I at 2.87 Å.

VASP's levels round the last filled one were these, in eV.

```
 spin component 1
 k-point     1 :       0.2300   -0.2300   -0.2500
  band No.  band energies     occupation
    202       3.0071      1.00000
    203       3.0610      1.00000
    204       3.1105      1.00000
    205       3.1488      1.00000
    206       3.2471      1.00000
    207       4.0275      1.00000
    208       4.5327      0.00000
    209       4.6557      0.00000
    210       4.7498      0.00000
    211       4.8637      0.00000
    212       4.8866      0.00000
    213       4.9251      0.00000
 spin component 2
 k-point     1 :       0.2300   -0.2300   -0.2500
  band No.  band energies     occupation
    201       3.0119      1.00000
    202       3.0340      1.00000
    203       3.0816      1.00000
    204       3.1332      1.00000
    205       3.1591      1.00000
    206       3.2587      1.00000
    207       4.1754      0.00000
    208       4.5863      0.00000
    209       4.7126      0.00000
    210       4.7809      0.00000
    211       4.8816      0.00000
    212       4.9007      0.00000
```

The mean potential at the atoms differs from the perfect cell's so that −0.106 eV is added to each, and the perfect cell's highest filled level, 3.185 eV, is taken away. The shares are from VASP's projections on the atoms.

| Spin | Band | Level (eV) | Filling | Atoms spanned | Largest shares |
|---|---|---|---|---|---|
| up | 207 | 0.74 | 1.00 | 17.7 | Pd19 12%, Pd18 12%, Ga11 8% |
| up | 208 | 1.24 | 0.00 | 28.5 | Pd19 8%, Pd18 7%, Pd20 6% |
| down | 206 | −0.03 | 1.00 | 17.4 | Pd22 11%, Pd20 10%, Pd21 8% |
| down | 207 | 0.88 | 0.00 | 18.5 | Pd19 12%, Pd18 12%, Ga11 7% |

E_defect − E_perfect = −1105.2654 − (−1105.9636) = 0.698 eV.

With the second sampling of k the same atoms gave this.

```
   1 F= -.11053859E+04 E0= -.11053859E+04  d E =-.163810E-16  mag=     1.0000
```

There the difference is −1105.3858 − (−1106.0964) = 0.711 eV. The error bar is √(0.012² + 0.002²), which is rounded to 0.01 eV.

Against the pure elements, with E_F = 0, E_f = 0.698 + (−22.691) − (−24.341) = 2.35 ± 0.01 eV. It becomes 2.35 + (−0.18) − (−0.22) = 2.38 eV when fixed by the rival phases.

##### Charge −1

VASP printed this energy after each step of the relaxation, in eV, and then these last iterations.

```
   1 F= -.10969756E+04 E0= -.10969754E+04  d E =-.437171E-03
   1 F= -.10991406E+04 E0= -.10991403E+04  d E =-.109914E+04
   2 F= -.11003125E+04 E0= -.11003125E+04  d E =-.110031E+04
   3 F= -.11007658E+04 E0= -.11007658E+04  d E =-.110077E+04
   4 F= -.11009366E+04 E0= -.11009366E+04  d E =-.110094E+04
   5 F= -.11010898E+04 E0= -.11010898E+04  d E =-.110109E+04
   6 F= -.11011741E+04 E0= -.11011741E+04  d E =-.110117E+04
   7 F= -.11012029E+04 E0= -.11012029E+04  d E =-.110120E+04
   8 F= -.11012103E+04 E0= -.11012103E+04  d E =-.110121E+04
   9 F= -.11012141E+04 E0= -.11012141E+04  d E =-.110121E+04
  10 F= -.11012163E+04 E0= -.11012163E+04  d E =-.110122E+04
  11 F= -.11012179E+04 E0= -.11012179E+04  d E =-.110122E+04
   1 F= -.11012187E+04 E0= -.11012187E+04  d E =-.103918E-11

       N       E                     dE             d eps       ncg     rms          rms(c)
...
DAV:   3    -0.110122412766E+04    0.91802E-01   -0.37570E-01   472   0.179E+00    0.139E+00
DAV:   4    -0.110121714274E+04    0.69849E-02   -0.18533E-01   584   0.117E+00    0.655E-01
DAV:   5    -0.110121905214E+04   -0.19094E-02   -0.39302E-02   520   0.654E-01    0.600E-01
DAV:   6    -0.110121892830E+04    0.12383E-03   -0.52181E-03   624   0.266E-01    0.465E-01
DAV:   7    -0.110121870384E+04    0.22446E-03   -0.14030E-03   456   0.137E-01    0.179E-01
DAV:   8    -0.110121867013E+04    0.33713E-04   -0.10044E-03   448   0.121E-01
   1 F= -.11012187E+04 E0= -.11012187E+04  d E =-.103918E-11

  free  energy   TOTEN  =     -1101.21867013 eV
  energy  without entropy=    -1101.21867013  energy(sigma->0) =    -1101.21867013
```

It started from the perfect crystal's positions, slightly shaken. In 13 steps F fell by 4.24 eV, E0 ended at −1101.2187 eV, and the largest force ended at 0.043 eV/Å. Its electrons are even in number, and this run had no unpaired spins. The relaxation and the second sampling of k took 15 min of wall time on 16 CPU cores.

Its atoms are Li 1 to 8, Ga 9 to 16, Pd 17 to 23 and I 24 to 56. These are the relaxed atoms nearest to the defect, and any others that moved far.

| Atom | From the defect (Å) | Offset x, y, z (Å) | Moved (Å) |
|---|---|---|---|
| I40 (the defect's) | 0.00 | 0.00 0.00 0.00 | 0.83 |
| Ga11 | 2.84 | 0.86 1.68 2.12 | 0.68 |
| Ga14 | 2.84 | −1.70 −0.86 −2.10 | 0.68 |
| I38 | 2.86 | 1.16 1.52 −2.13 | 0.46 |
| I30 | 2.86 | −1.56 −1.12 2.13 | 0.48 |
| Pd18 | 3.68 | 0.29 −1.37 −3.40 | 0.55 |
| Pd19 | 3.70 | 1.37 −0.31 3.43 | 0.55 |
| I56 | 3.71 | 3.14 −1.16 1.61 | 0.28 |
| I46 | 3.72 | 1.19 −3.14 −1.61 | 0.28 |
| I49 | 3.83 | −3.23 1.29 −1.60 | 0.25 |
| I42 | 3.84 | −1.28 3.23 1.63 | 0.25 |
| Li6 | 3.90 | −1.12 3.43 −1.49 | 0.09 |
| Li8 | 3.91 | −3.43 1.14 1.50 | 0.10 |
| I35 | 4.58 | 2.93 3.19 1.48 | 0.14 |
| I48 | 5.26 | 0.58 1.63 4.96 | 0.36 |
| I53 | 5.26 | −1.64 −0.58 −4.96 | 0.36 |
| Ga16 | 5.80 | 0.88 −3.45 −4.58 | 0.32 |
| Ga9 | 5.82 | 3.45 −0.88 4.60 | 0.34 |
| Pd23 | 6.36 | 1.51 −1.50 −5.99 | 0.50 |

These pairs are much closer than any of their kind in the perfect crystal: I–I at 2.86 Å and I–I at 2.86 Å.

VASP's levels round the last filled one were these, in eV.

```
 k-point     1 :       0.2300   -0.2300   -0.2500
  band No.  band energies     occupation
    202       2.9969      2.00000
    203       3.0610      2.00000
    204       3.1148      2.00000
    205       3.1344      2.00000
    206       3.2236      2.00000
    207       3.8908      2.00000
    208       4.5376      0.00000
    209       4.6734      0.00000
    210       4.7436      0.00000
    211       4.8383      0.00000
    212       4.8698      0.00000
    213       4.9925      0.00000
```

The mean potential at the atoms differs from the perfect cell's so that −0.129 eV is added to each, and the perfect cell's highest filled level, 3.185 eV, is taken away. The shares are from VASP's projections on the atoms.

| Band | Level (eV) | Filling | Atoms spanned | Largest shares |
|---|---|---|---|---|
| 207 | 0.58 | 1.00 | 17.6 | Pd19 12%, Pd18 12%, Pd23 8% |
| 208 | 1.22 | 0.00 | 25 | Pd20 8%, Pd21 8%, Pd17 7% |

VASP's potentials at the atoms were these, in eV.

```
       1 -28.6086       2 -28.5250       3 -28.6190       4 -28.5084       5 -28.4527
       6 -28.6604       7 -28.4459       8 -28.6309       9 -71.4122      10 -71.7667
      11 -71.5643      12 -71.8053      13 -71.7997      14 -71.5597      15 -71.7617
      16 -71.4007      17 -81.5699      18 -81.2268      19 -81.2240      20 -81.6156
      21 -81.5960      22 -81.5651      23 -81.1892      24 -97.0910      25 -97.0096
      26 -96.9174      27 -97.0364      28 -96.8935      29 -97.0946      30 -97.0318
      31 -97.1355      32 -97.0089      33 -97.1150      34 -96.8906      35 -97.0343
      36 -97.1198      37 -96.9118      38 -97.0500      39 -97.1455      40 -98.3802
      41 -96.8599      42 -96.8954      43 -97.1056      44 -97.0262      45 -97.1173
      46 -96.7234      47 -97.1129      48 -97.2028      49 -96.9172      50 -96.8873
      51 -97.0538      52 -97.0346      53 -97.1867      54 -97.1508      55 -97.1054
      56 -96.6982
```

The point-charge model gives +0.103 eV for the images. Beyond 5.99 Å the 27 far atoms' potentials differ from the model's by −0.145 V, with a scatter of 0.084 V. So E_corr = 0.103 − (−1)(−0.145) = −0.042 eV.

E_defect − E_perfect = −1101.2187 − (−1105.9636) = 4.745 eV.

With the second sampling of k the same atoms gave this.

```
   1 F= -.11014061E+04 E0= -.11014061E+04  d E =-.385818E-12
```

There the difference is −1101.4061 − (−1106.0964) = 4.690 eV. The error bar is √(0.055² + 0.084² + 0.002²), which is rounded to 0.10 eV.

Against the pure elements, with E_F = 0, E_f = 4.745 + (−0.042) + (−22.691) − (−24.341) + (−1)(2.960) = 3.39 ± 0.10 eV. It becomes 3.39 + (−0.18) − (−0.22) = 3.43 eV when fixed by the rival phases.

##### Its transition levels

Its lowest states cross where E_F = (2.35 − (1.37))/1 = 0.98 eV, from +1 to 0 and E_F = (3.39 − (2.35))/1 = 1.04 eV, from 0 to −1.

### All the formation energies

| Defect | Charge | fixed by the rival phases (eV) | Error bar (eV) |
|---|---|---|---|
| Li vacancy | −1 | 0.94 | 0.04 |
| Li interstitial | +1 | −0.27 | 0.04 |
| Li-on-Ga antisite | −1 | 1.39 | 0.11 |
| Li-on-Ga antisite | −2 | 2.25 | 0.12 |
| Li-on-Pd antisite | +1 | 0.00 | 0.05 |
| Li-on-Pd antisite | 0 | 0.99 | 0.01 |
| Li-on-Pd antisite | −1 | 1.98 | 0.05 |
| Ga vacancy | −1 | 2.23 | 0.15 |
| Ga interstitial | +1 | 0.81 | 0.10 |
| Ga-on-Li antisite | +2 | 0.14 | 0.14 |
| Ga-on-Li antisite | 0 | 1.45 | 0.01 |
| Ga-on-Pd antisite | +1 | 0.73 | 0.10 |
| Ga-on-Pd antisite | 0 | 2.42 | 0.05 |
| Ga-on-Pd antisite | −1 | 3.07 | 0.09 |
| Pd vacancy | 0 | 0.00 | 0.03 |
| Pd vacancy | −2 | 2.59 | 0.13 |
| Pd interstitial | +2 | −0.21 | 0.19 |
| Pd interstitial | +1 | −0.03 | 0.08 |
| Pd interstitial | 0 | 0.64 | 0.03 |
| Pd-on-Li antisite | +1 | −0.03 | 0.07 |
| Pd-on-Li antisite | 0 | 0.78 | 0.02 |
| Pd-on-Ga antisite | +1 | 0.27 | 0.11 |
| Pd-on-Ga antisite | 0 | 0.69 | 0.03 |
| Pd-on-Ga antisite | −1 | 1.54 | 0.08 |
| Pd-on-I antisite | +1 | 1.47 | 0.06 |
| Pd-on-I antisite | 0 | 2.04 | 0.08 |
| Pd-on-I antisite | −1 | 2.95 | 0.07 |
| Pd-on-I antisite | −3 | 5.29 | 0.66 |
| I vacancy | +1 | 0.57 | 0.08 |
| I vacancy | 0 | 1.39 | 0.02 |
| I vacancy | −1 | 2.32 | 0.05 |
| I interstitial | +1 | 1.19 | 0.08 |
| I interstitial | 0 | 2.14 | 0.03 |
| I interstitial | −1 | 3.01 | 0.16 |
| I-on-Pd antisite | +1 | 1.40 | 0.08 |
| I-on-Pd antisite | 0 | 2.38 | 0.01 |
| I-on-Pd antisite | −1 | 3.43 | 0.10 |

These are for a Fermi level at the valence band's top, and each grows by its charge times the Fermi level.

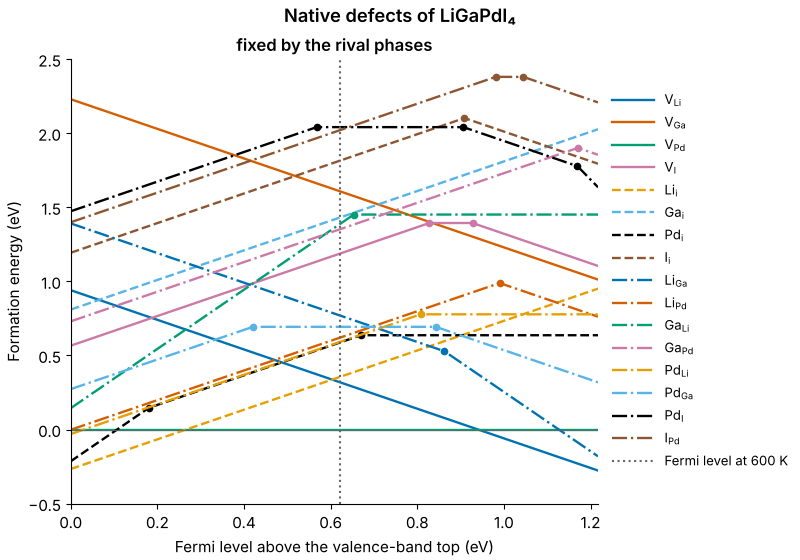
Each defect's formation energy against the Fermi level, in the lowest of the charge states that gave an energy, at the chemical potentials that the neighbouring phases fix. A line's slope is the charge, and a dot is a transition level. Vacancies (V) are solid, interstitials (i) dashed and antisites dash-dotted. The dotted line is the Fermi level at which the undoped crystal is neutral at 600 K. Lines above 2.5 eV or below −0.5 eV are cut off.

| Defect | Transition levels (eV above the valence band's top) |
|---|---|
| Li vacancy | −1 throughout, of the charges tried |
| Li interstitial | +1 throughout, of the charges tried |
| Li-on-Ga antisite | (−1/−2) at 0.86 ± 0.14 |
| Li-on-Pd antisite | (+1/−1) at 0.99 ± 0.04 |
| Ga vacancy | −1 throughout, of the charges tried |
| Ga interstitial | +1 throughout, of the charges tried |
| Ga-on-Li antisite | (+2/0) at 0.65 ± 0.07 |
| Ga-on-Pd antisite | (+1/−1) at 1.17 ± 0.05 |
| Pd vacancy | 0 throughout, of the charges tried |
| Pd interstitial | (+2/+1) at 0.18 ± 0.19; (+1/0) at 0.67 ± 0.07 |
| Pd-on-Li antisite | (+1/0) at 0.81 ± 0.06 |
| Pd-on-Ga antisite | (+1/0) at 0.42 ± 0.11; (0/−1) at 0.84 ± 0.06 |
| Pd-on-I antisite | (+1/0) at 0.57 ± 0.08; (0/−1) at 0.91 ± 0.05; (−1/−3) at 1.17 ± 0.33 |
| I vacancy | (+1/0) at 0.83 ± 0.07; (0/−1) at 0.93 ± 0.05 |
| I-on-Pd antisite | (+1/0) at 0.98 ± 0.08; (0/−1) at 1.04 ± 0.11 |
| I interstitial | (+1/−1) at 0.91 ± 0.08 |

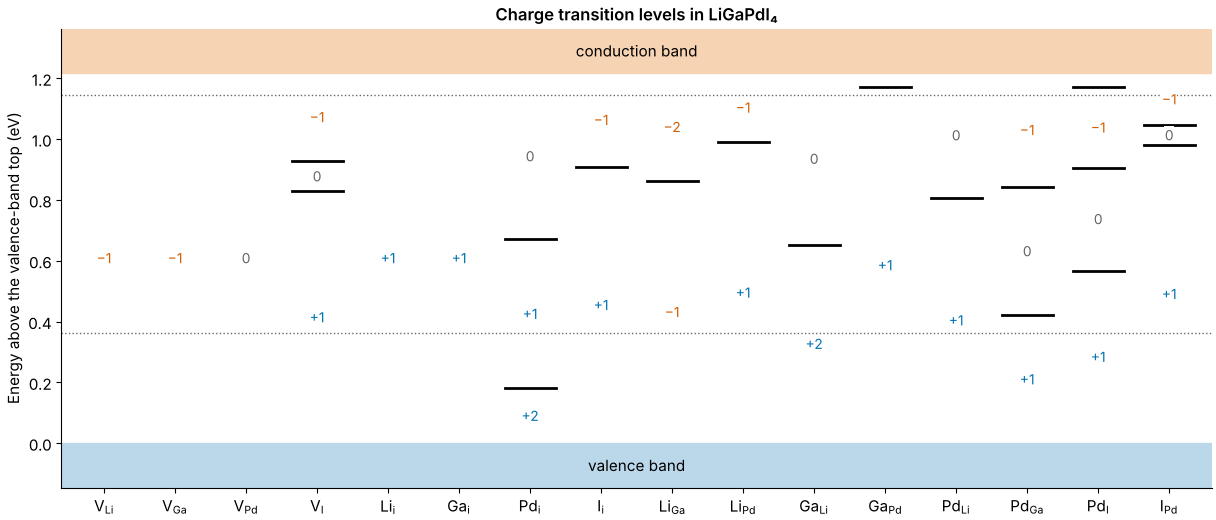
Each defect's transition levels in the gap, as black bars, with the charge that it takes for a Fermi level between them. Only some charges were tried, so a level can be missing, most of all for a dear defect. A defect without a bar keeps one of those charges across the gap, and a range too narrow for a label has none. The band edges are HSE06's, and the dotted lines are those of r²SCAN+rVV10.

### Disorder that keeps the composition

A set of defects that changes neither the composition nor the charge has an energy that depends on no chemical potential or band edge. Its members are far apart, and take the cheapest of their calculated charges that cancel, one for each kind. Where a charge gave no energy, that can force unlikely ones, and the sum is only an upper bound. In its error bar their changes with k add with their signs.

| Set | Defects | Their E_f against the pure elements (eV) | Sum (eV) | For each defect (eV) |
|---|---|---|---|---|
| Pd Frenkel pair | Pd vacancy at 0, Pd interstitial at 0 | (0.18) + (0.45) | 0.63 ± 0.06 | 0.32 |
| Li Frenkel pair | Li vacancy at −1, Li interstitial at +1 | (3.32) + (−2.65) | 0.67 ± 0.06 | 0.34 |
| Li–Pd exchange | Li-on-Pd antisite at 0, Pd-on-Li antisite at 0 | (−1.21) + (2.97) | 1.77 ± 0.03 | 0.88 |
| Ga–Pd exchange | Ga-on-Pd antisite at +1, Pd-on-Ga antisite at −1 | (−0.50) + (2.76) | 2.27 ± 0.15 | 1.13 |
| Schottky set | Ga vacancy at −1, 4 × I vacancy at +1, Li vacancy at −1, Pd vacancy at −2 | (3.64) + 4 × (0.78) + (3.32) + (2.78), with 7 atoms returned to the crystal at −0.691 each | 8.03 ± 0.40 | 1.15 |
| Li–Ga exchange | Li-on-Ga antisite at −2, Ga-on-Li antisite at +2 | (1.28) + (1.12) | 2.40 ± 0.19 | 1.20 |
| Ga Frenkel pair | Ga vacancy at −1, Ga interstitial at +1 | (3.64) + (−0.60) | 3.04 ± 0.21 | 1.52 |
| I Frenkel pair | I vacancy at −1, I interstitial at +1 | (2.54) + (0.98) | 3.51 ± 0.10 | 1.76 |
| Pd–I exchange | Pd-on-I antisite at −1, I-on-Pd antisite at +1 | (2.98) + (1.37) | 4.35 ± 0.14 | 2.17 |

### A larger supercell

The error bars leave out the supercell's size, so the leading defects were relaxed again in 112 atoms, a cell with edges of 16.93, 16.93 and 16.96 Å. Only the directions in which it grew are tested. Each started from the smaller cell's displacements, with the k-point (0.230, −0.230, −0.250).

The perfect supercell's runs took 16 min of wall time on 16 CPU cores. VASP's last iterations for it, and its energy in eV, were these.

```
       N       E                     dE             d eps       ncg     rms          rms(c)
...
DAV:   4    -0.221190564798E+04    0.54630E-02   -0.80892E-02  1152   0.440E-01    0.294E-01
DAV:   5    -0.221190615968E+04   -0.51170E-03   -0.17498E-02  1008   0.227E-01    0.403E-01
DAV:   6    -0.221190586570E+04    0.29398E-03   -0.16665E-03   848   0.125E-01    0.316E-01
DAV:   7    -0.221190563376E+04    0.23194E-03   -0.45123E-04   464   0.808E-02    0.202E-01
DAV:   8    -0.221190550491E+04    0.12885E-03   -0.26304E-03   904   0.111E-01    0.167E-01
DAV:   9    -0.221190545343E+04    0.51486E-04   -0.32626E-04   464   0.507E-02
   1 F= -.22119055E+04 E0= -.22119055E+04  d E =-.176725E-11

  free  energy   TOTEN  =     -2211.90545343 eV
  energy  without entropy=    -2211.90545343  energy(sigma->0) =    -2211.90545343
```

It printed this electrostatic potential at each atom, as an electron's energy in eV. Its atoms are Li 1 to 16, Ga 17 to 32, Pd 33 to 48 and I 49 to 112.

```
       1 -28.6120       2 -28.6124       3 -28.6124       4 -28.6118       5 -28.6120
       6 -28.6122       7 -28.6116       8 -28.6113       9 -28.6125      10 -28.6117
      11 -28.6120      12 -28.6112      13 -28.6121      14 -28.6112      15 -28.6116
      16 -28.6119      17 -71.8315      18 -71.8294      19 -71.8312      20 -71.8291
      21 -71.8316      22 -71.8301      23 -71.8306      24 -71.8298      25 -71.8311
      26 -71.8301      27 -71.8309      28 -71.8294      29 -71.8314      30 -71.8297
      31 -71.8308      32 -71.8299      33 -81.6593      34 -81.6576      35 -81.6607
      36 -81.6595      37 -81.6597      38 -81.6575      39 -81.6613      40 -81.6596
      41 -81.6595      42 -81.6573      43 -81.6610      44 -81.6596      45 -81.6594
      46 -81.6572      47 -81.6612      48 -81.6591      49 -97.0795      50 -97.0779
      51 -97.0720      52 -97.0859      53 -97.1813      54 -97.1760      55 -97.1645
      56 -97.1704      57 -97.0794      58 -97.0777      59 -97.0859      60 -97.0719
      61 -97.1762      62 -97.1645      63 -97.1814      64 -97.1704      65 -97.0794
      66 -97.0776      67 -97.0719      68 -97.0857      69 -97.1819      70 -97.1758
      71 -97.1647      72 -97.1701      73 -97.0795      74 -97.0778      75 -97.0857
      76 -97.0718      77 -97.1761      78 -97.1642      79 -97.1815      80 -97.1703
      81 -97.0796      82 -97.0778      83 -97.0716      84 -97.0861      85 -97.1815
      86 -97.1767      87 -97.1648      88 -97.1700      89 -97.0796      90 -97.0780
      91 -97.0859      92 -97.0717      93 -97.1759      94 -97.1649      95 -97.1815
      96 -97.1704      97 -97.0796      98 -97.0773      99 -97.0721     100 -97.0857
     101 -97.1817     102 -97.1765     103 -97.1640     104 -97.1710     105 -97.0797
     106 -97.0778     107 -97.0862     108 -97.0717     109 -97.1767     110 -97.1647
     111 -97.1822     112 -97.1707
```

#### The Li vacancy at −1

VASP's energies, step by step, were these.

```
   1 F= -.22033180E+04 E0= -.22033180E+04  d E =-.171194E-21
   1 F= -.22033708E+04 E0= -.22033708E+04  d E =-.220337E+04
   2 F= -.22033847E+04 E0= -.22033847E+04  d E =-.220338E+04
   3 F= -.22033933E+04 E0= -.22033933E+04  d E =-.220339E+04
   4 F= -.22033965E+04 E0= -.22033965E+04  d E =-.220340E+04
   5 F= -.22033972E+04 E0= -.22033972E+04  d E =-.220340E+04
   1 F= -.22033986E+04 E0= -.22033986E+04  d E =-.365524E-12

  free  energy   TOTEN  =     -2203.39858949 eV
  energy  without entropy=    -2203.39858949  energy(sigma->0) =    -2203.39858949
```

Its potentials at the atoms were these. Its atoms are Li 1 to 15, Ga 16 to 31, Pd 32 to 47 and I 48 to 111.

```
       1 -28.5409       2 -28.5290       3 -28.6731       4 -28.6870       5 -28.6903
       6 -28.6828       7 -28.6680       8 -28.6334       9 -28.6889      10 -28.6839
      11 -28.6660      12 -28.7049      13 -28.7078      14 -28.6946      15 -28.6743
      16 -71.8846      17 -71.8880      18 -71.8697      19 -71.7889      20 -71.7764
      21 -71.7783      22 -71.8710      23 -71.9083      24 -71.9044      25 -71.9097
      26 -71.8984      27 -71.7917      28 -71.8897      29 -71.8914      30 -71.8989
      31 -71.9076      32 -81.7125      33 -81.6386      34 -81.7134      35 -81.6422
      36 -81.6083      37 -81.7141      38 -81.6078      39 -81.7162      40 -81.7311
      41 -81.6638      42 -81.7315      43 -81.6709      44 -81.7086      45 -81.7179
      46 -81.7127      47 -81.7200      48 -96.8225      49 -97.1093      50 -97.1269
      51 -96.8385      52 -97.2341      53 -97.2280      54 -97.2218      55 -97.2270
      56 -97.1379      57 -96.8240      58 -96.8334      59 -97.1027      60 -97.2318
      61 -97.2157      62 -97.2468      63 -97.2302      64 -97.1522      65 -97.1153
      66 -97.0451      67 -97.1479      68 -97.0741      69 -97.2418      70 -97.2185
      71 -97.2422      72 -97.0523      73 -97.1377      74 -97.1620      75 -97.1019
      76 -97.0761      77 -97.2306      78 -97.2516      79 -97.2258      80 -97.0531
      81 -97.1429      82 -97.1352      83 -97.1408      84 -97.2457      85 -97.1602
      86 -97.2052      87 -97.1750      88 -97.1444      89 -97.1393      90 -97.0626
      91 -97.1346      92 -97.2444      93 -97.1616      94 -97.1888      95 -97.2045
      96 -97.1733      97 -97.1603      98 -97.1497      99 -97.1663     100 -97.2463
     101 -97.2665     102 -97.1151     103 -97.2074     104 -97.1596     105 -97.1575
     106 -97.1757     107 -97.1579     108 -97.2385     109 -97.2423     110 -97.2292
     111 -97.1233
```

The difference from the perfect cell is −2203.3986 − (−2211.9055) = 8.507 eV, and E_corr = 0.097 − (−1)(0.041) = +0.138 eV. So the formation energy changes by (8.645) − (8.601) = +0.04 eV. The relaxation took 29 min of wall time on 16 CPU cores.

#### The Pd vacancy at 0

VASP's energies, step by step, were these.

```
   1 F= -.21889615E+04 E0= -.21889615E+04  d E =-.496534E-11
   1 F= -.21890281E+04 E0= -.21890281E+04  d E =-.218903E+04
   2 F= -.21890440E+04 E0= -.21890440E+04  d E =-.218904E+04
   3 F= -.21890488E+04 E0= -.21890488E+04  d E =-.218905E+04
   4 F= -.21890518E+04 E0= -.21890518E+04  d E =-.218905E+04
   1 F= -.21890532E+04 E0= -.21890532E+04  d E =-.790893E-12

  free  energy   TOTEN  =     -2189.05320279 eV
  energy  without entropy=    -2189.05320279  energy(sigma->0) =    -2189.05320279
```

The difference from the perfect cell is −2189.0532 − (−2211.9055) = 22.852 eV. So the formation energy changes by (22.852) − (22.869) = −0.02 eV. The relaxation took 26 min of wall time on 16 CPU cores.

The tables and diagrams keep the smaller cell's energies, so that all the defects are treated alike.

### Equilibrium

A charge state's concentration is its sites per cm³ times exp(−E_f/kT), held below the number of sites, which a defect's charges share, and the Fermi level is where all charges cancel. Different defects don't compete for a site. Only the chosen site and its equivalents are counted. The entropy of vibrations and of spins is left out, as are clusters of defects. Free carriers follow Boltzmann's statistics in one parabolic valley, whose mass comes from the curvatures along x, y and z at the band's very edge. Those are taken from the calculation that relaxed the crystal. In a band this undercounts the states, and so the carriers, if there are several valleys, other bands near the edge, or a heavy direction between the axes. For holes the inverse masses along x, y and z are 0.745, 0.745 and 1.837, so the mass is (1² × 1.34 × 1.34 × 0.54)^(1/3) = 0.99, where the first factor is the edge's degeneracy. For electrons the inverse masses along x, y and z are 1.123, 1.123 and 1.711, so the mass is (1² × 0.89 × 0.89 × 0.58)^(1/3) = 0.77, where the first factor is the edge's degeneracy. A band then offers 2(2πmkT/h²)^(3/2) states, which at 600 K is 7.0×10¹⁹ cm⁻³ for holes and 4.8×10¹⁹ cm⁻³ for electrons. The temperatures are chosen to show the trend, and aren't a recipe for growth. In molecular dynamics with a machine-learned potential this polymorph melts at or below 970 K, and it may decompose sooner, so any figure for that temperature or above is for a crystal that wouldn't exist.

#### fixed by the rival phases

|  | 450 K | 600 K | 750 K | 900 K | E_f at 600 K (eV) |
|---|---|---|---|---|---|
| Fermi level (eV) | 0.62 | 0.62 | 0.63 | 0.63 |  |
| Pd vacancy at 0 (cm⁻³) | 2.5×10²¹ | 2.4×10²¹ | 2.4×10²¹ | 2.4×10²¹ | 0.00 |
| Li vacancy at −1 (cm⁻³) | 1.1×10¹⁸ | 9.8×10¹⁸ | 3.6×10¹⁹ | 8.8×10¹⁹ | 0.32 |
| Li interstitial at +1 (cm⁻³) | 1.1×10¹⁸ | 9.6×10¹⁸ | 3.5×10¹⁹ | 8.1×10¹⁹ | 0.36 |
| Pd interstitial at +1 (cm⁻³) | 2.7×10¹⁵ | 1.1×10¹⁷ | 9.5×10¹⁷ | 4.0×10¹⁸ | 0.59 |
| Pd-on-Li antisite at +1 (cm⁻³) | 1.3×10¹⁵ | 5.0×10¹⁶ | 4.5×10¹⁷ | 1.9×10¹⁸ | 0.59 |
| Pd interstitial at 0 (cm⁻³) | 6.9×10¹⁴ | 4.2×10¹⁶ | 4.9×10¹⁷ | 2.5×10¹⁸ | 0.64 |
| Li-on-Pd antisite at +1 (cm⁻³) | 5.9×10¹⁴ | 2.9×10¹⁶ | 2.9×10¹⁷ | 1.3×10¹⁸ | 0.62 |
| Pd-on-Ga antisite at 0 (cm⁻³) | 8.0×10¹³ | 7.0×10¹⁵ | 1.0×10¹⁷ | 6.1×10¹⁷ | 0.69 |
| Li-on-Ga antisite at −1 (cm⁻³) | 9.9×10¹² | 1.6×10¹⁵ | 3.4×10¹⁶ | 2.7×10¹⁷ | 0.77 |
| Pd-on-Li antisite at 0 (cm⁻³) | 9.1×10¹² | 1.4×10¹⁵ | 2.8×10¹⁶ | 2.1×10¹⁷ | 0.78 |
| Pd-on-Ga antisite at +1 (cm⁻³) | 5.1×10¹¹ | 1.4×10¹⁴ | 4.2×10¹⁵ | 3.9×10¹⁶ | 0.89 |
| Pd-on-Ga antisite at −1 (cm⁻³) | 2.4×10¹¹ | 9.8×10¹³ | 3.7×10¹⁵ | 4.1×10¹⁶ | 0.91 |
| Li-on-Pd antisite at 0 (cm⁻³) | 3.6×10¹⁰ | 2.2×10¹³ | 1.0×10¹⁵ | 1.3×10¹⁶ | 0.99 |
| Pd interstitial at +2 (cm⁻³) | 3.5×10¹⁰ | 2.1×10¹³ | 9.4×10¹⁴ | 1.2×10¹⁶ | 1.03 |
| Free holes (cm⁻³) | 5.6×10¹² | 4.2×10¹⁴ | 6.0×10¹⁵ | 3.6×10¹⁶ |  |
| Free electrons (cm⁻³) | 5.9×10¹² | 4.8×10¹⁴ | 7.3×10¹⁵ | 4.8×10¹⁶ |  |
| Fermi level after cooling to 300 K (eV) | 0.64 | 0.65 | 0.66 | 0.66 |  |
| Free holes after cooling (cm⁻³) | 5.3×10⁸ | 3.3×10⁸ | 2.4×10⁸ | 1.9×10⁸ |  |
| Free electrons after cooling (cm⁻³) | 2.8×10⁹ | 4.5×10⁹ | 6.2×10⁹ | 8.0×10⁹ |  |

The neutrality was solved again 300 times, with each formation energy drawn independently from its error bar. The middle 68% of those put the Fermi level at 600 K at 0.60 to 0.65 eV and the Pd vacancy at 0 at 1.7×10²¹ to 3.0×10²¹ cm⁻³, and after cooling gave 6.5×10⁷ to 1.5×10⁹ free holes and 9.9×10⁸ to 2.3×10¹⁰ free electrons per cm³.

When fixed by the rival phases, the Pd vacancy at 0 fills 52% of the sites equivalent to its own at 600 K, which is beyond the dilute limit, so the figures only show that such disorder is easy.

In cooling, each kind of defect keeps the number that it had when hot, and only its charge changes.

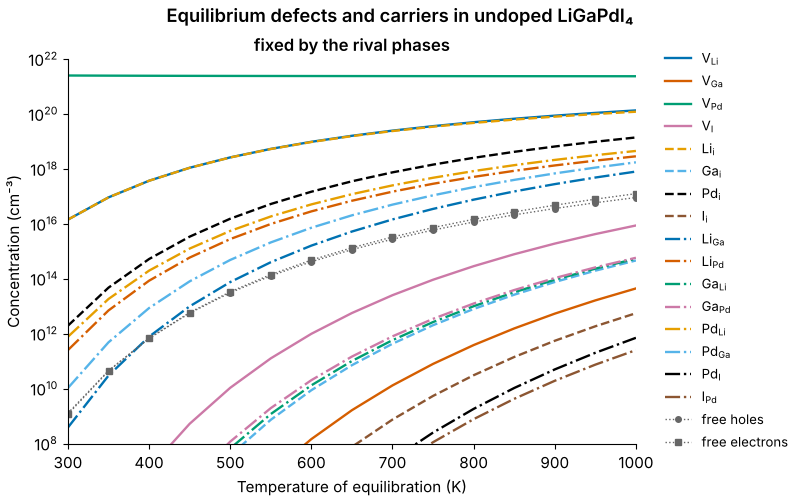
The concentrations of defects, summed over their charge states, and of carriers, if the crystal reaches equilibrium at each temperature. The formation energies and chemical potentials are those at 0 K. Two defects that compensate each other have nearly the same curve, so one can hide the other. What stays below the axis is left out.

#### With the masses of the whole bands

The calculation of the carriers' transport fitted the whole of its own r²SCAN bands, and gave density-of-states masses at 300 K of 1.19 for holes and 0.84 for electrons. Such masses change with the temperature, but held at those values they make 2(2πmkT/h²)^(3/2) at 600 K 9.2×10¹⁹ and 5.5×10¹⁹ cm⁻³. Solving the neutrality again with them shows how much the masses matter.

| Condition | Fermi level at 600 K (eV) | Free holes (cm⁻³) | Free electrons (cm⁻³) | Holes after cooling (cm⁻³) | Electrons after cooling (cm⁻³) |
|---|---|---|---|---|---|
| fixed by the rival phases | 0.62 | 5.5×10¹⁴ | 5.4×10¹⁴ | 4.4×10⁸ | 5.1×10⁹ |

Everything else here keeps the masses at the edges.

### Limits on doping

Doping moves the Fermi level towards a band, which makes the defects of opposite sign cheaper, and it stops where one of them costs nothing. Each limit is taken at the point of the chemical potentials' region that favours it most, which a linear programme finds, and which can lie between corners. For p-type doping that is Δμ = −2.38 eV for Li, −1.41 eV for Ga, −0.18 eV for Pd and −0.22 eV for I. For n-type doping that is Δμ = −2.38 eV for Li, −1.41 eV for Ga, −0.18 eV for Pd and −0.22 eV for I. Even under the best conditions for p-type doping, the Li interstitial at +1 costs nothing once the Fermi level falls to 0.27 eV, which is 0.27 eV short of the valence band. Even under the best conditions for n-type doping, the Li vacancy at −1 costs nothing once the Fermi level rises to 0.94 eV, which is 0.28 eV short of the conduction band. This says nothing of whether a suitable dopant exists.

### Limits

The supercell has 56 atoms. In 112 atoms the energy changed by +0.04 eV for the Li vacancy at −1 and −0.02 eV for the Pd vacancy at 0. Each kind was calculated on one site, from one start for each charge, except for the few that were started again, where the lowest corrected formation energy counts. Clusters and impurities are left out, so the commonest defect is only that among defects of single atoms. The error bars cover the k-points, the charge correction and the unfinished relaxation, and leave out the cell's size, the functional and any lower minimum that no start found. The two functionals put the valence and conduction edges 0.36 and 0.07 eV apart. A level's distance from an edge depends on the functional by at least that much, and by more for any that gives a wider gap than HSE06. A level outside the semilocal gap is in the gap only by that shift, and may really be shallow. Charges beyond those listed weren't tried. Semilocal DFT tends to bind holes too weakly. Self-trapping wasn't tried.

